# Simulated properties of AgB3PbF12, polymorph S13

The nominal charges in AgB3PbF12 are Ag +1, B +3, Pb +2 and F -1. A structure search gave the polymorphs and their orderings their names. “The learned potential” is the interatomic potential of that search. These logs supplement a report on the compound, whose other calculations supply the inputs that aren't derived here.

S13, an ordered state, as relaxed in r²SCAN+rVV10 with no U, in fractional coordinates:
P1; a 4.479, b 9.436, c 10.390, α 83.0, β 87.6, γ 79.2
Ag 0.040 0.992 0.019
Ag 0.039 0.992 0.519
B 0.539 0.093 0.249
B 0.541 0.892 0.789
B 0.326 0.659 0.120
B 0.377 0.303 0.543
B 0.702 0.681 0.495
B 0.753 0.326 0.919
Pb 0.824 0.392 0.272
Pb 0.256 0.593 0.767
F 0.644 0.968 0.680
F 0.634 0.598 0.401
F 0.442 0.385 0.639
F 0.436 0.016 0.358
F 0.868 0.314 0.045
F 0.214 0.670 0.994
F 0.510 0.032 0.137
F 0.570 0.953 0.902
F 0.207 0.782 0.176
F 0.217 0.198 0.595
F 0.862 0.785 0.442
F 0.871 0.203 0.862
F 0.848 0.101 0.263
F 0.232 0.883 0.775
F 0.644 0.632 0.115
F 0.656 0.241 0.485
F 0.424 0.744 0.554
F 0.436 0.353 0.925
F 0.836 0.452 0.844
F 0.868 0.587 0.595
F 0.375 0.239 0.236
F 0.706 0.745 0.803
F 0.211 0.397 0.443
F 0.244 0.533 0.195
Ag has 8 F at 2.41–2.89 Å; B has 4 F at 1.37–1.44 Å; Pb has 10 F at 2.50–2.79 Å.
By those neighbours, the Ag polyhedra share corners and edges with one another and form sheets; no two B share an anion; the Pb polyhedra share edges with one another and form chains. All the bonds between cations and anions together form a three-dimensional network.

A calculation below may use another cell or other axes, or relax the structure again.

## Thermal expansion and heat capacity of polymorph S13

The phonons here are calculated in the learned interatomic potential that was used for the structure search.

A harmonic crystal doesn't expand. A real one does because its frequencies change with strain, so that straining it can lower the phonons' free energy at the cost of some elastic energy. Two routes are taken. The first expands to first order about the static structure, which gives every direction. The second finds the least of the free energy over several volumes, which also gives the bulk modulus against temperature, but it keeps the static shape of the cell at each volume. Neither includes the change of frequency that the phonons' own amplitudes bring.

### Polymorph S13

The structure (P1, 34 atoms) was taken from DFT and relaxed again in the learned potential, since phonons need a structure at rest in the forces that are used. Its volume went from 12.588 to 13.040 Å³ per atom, a change of 3.6%, and the furthest that an atom moved within the cell was 0.197 Å. The conventional cell is then a = 4.515, b = 9.581 and c = 10.489 Å, with α = 82.9°, β = 87.6° and γ = 80.0°.

The force constants come from moving each of the 34 atoms of the primitive cell by ±0.02 Å along three axes, in a supercell of 2720 atoms. On a mesh of 14×6×6 wave vectors, which avoids Γ, the frequencies reach 37.04 THz and average 12.49 THz. As interpolated, the lowest is imaginary, at 0.18i THz, and the 0.01% of the modes that are imaginary or under 0.1 THz are left out of every sum.

The softest interpolated modes were calculated again in supercells that hold their wave vectors, which are given in the conventional cell's reciprocal axes.

| q | Atoms in the supercell | Lowest mode as interpolated (THz) | Calculated directly (THz) |
| --- | --- | --- | --- |
| (−1/13, −1/13, −1/13) | 442 | 0.27i | 0.25 |
| (0, 1/8, 0) | 272 | 0.11i | 0.16 |

The mesh's modes are spread as follows, per atom of the crystal. Each mode is divided among the elements by their shares of its kinetic energy.

| Frequency (THz) | All | B | F | Ag | Pb |
| --- | --- | --- | --- | --- | --- |
| 0.00 to 1.23 | 0.1824 | 0.0050 | 0.0672 | 0.0694 | 0.0408 |
| 1.23 to 2.47 | 0.4182 | 0.0145 | 0.2585 | 0.0629 | 0.0823 |
| 2.47 to 3.70 | 0.4615 | 0.0228 | 0.3788 | 0.0246 | 0.0353 |
| 3.70 to 4.94 | 0.2952 | 0.0160 | 0.2511 | 0.0124 | 0.0156 |
| 4.94 to 6.17 | 0.0542 | 0.0043 | 0.0411 | 0.0067 | 0.0020 |
| 9.88 to 11.11 | 0.2941 | 0.0002 | 0.2938 | 0.0001 | 0.0001 |
| 11.11 to 12.35 | 0.0588 | 0.0001 | 0.0586 | 0.0001 | 0.0000 |
| 14.82 to 16.05 | 0.3702 | 0.0291 | 0.3410 | 0.0001 | 0.0001 |
| 16.05 to 17.29 | 0.1592 | 0.0113 | 0.1478 | 0.0000 | 0.0001 |
| 22.22 to 23.46 | 0.0581 | 0.0013 | 0.0568 | 0.0000 | 0.0000 |
| 23.46 to 24.69 | 0.1183 | 0.0016 | 0.1168 | 0.0000 | 0.0000 |
| 28.40 to 29.63 | 0.0734 | 0.0594 | 0.0140 | 0.0000 | 0.0000 |
| 29.63 to 30.87 | 0.0806 | 0.0652 | 0.0154 | 0.0000 | 0.0000 |
| 30.87 to 32.10 | 0.0971 | 0.0784 | 0.0186 | 0.0000 | 0.0001 |
| 32.10 to 33.34 | 0.0690 | 0.0550 | 0.0140 | 0.0000 | 0.0000 |
| 33.34 to 34.57 | 0.0732 | 0.0579 | 0.0153 | 0.0000 | 0.0000 |
| 34.57 to 35.81 | 0.0882 | 0.0696 | 0.0186 | 0.0000 | 0.0000 |
| 35.81 to 37.04 | 0.0479 | 0.0376 | 0.0103 | 0.0000 | 0.0000 |

#### Heat capacity and entropy

With x = hν/kT, a mode adds k·x²eˣ/(eˣ − 1)² to the heat capacity, k[x/(eˣ − 1) − ln(1 − e⁻ˣ)] to the entropy, and hν/2 + kT ln(1 − e⁻ˣ) to the free energy. These are averaged over the mesh, and given per atom. The mean square frequency is 282.59 THz², which corresponds to a Debye temperature of (h/k)·√(5⟨ν²⟩/3) = 1042 K.

| T (K) | Free energy (meV) | Energy (meV) | Entropy (k) | Cv (k) | Cv (J/(g K)) |
| --- | --- | --- | --- | --- | --- |
| 0 | 77.48 | 77.48 | 0.0000 | 0.0000 | 0.0000 |
| 30 | 77.25 | 77.93 | 0.2631 | 0.4681 | 0.1150 |
| 40 | 76.95 | 78.42 | 0.4256 | 0.6651 | 0.1634 |
| 50 | 76.52 | 79.07 | 0.5919 | 0.8250 | 0.2026 |
| 75 | 74.81 | 81.16 | 0.9821 | 1.0935 | 0.2686 |
| 100 | 72.32 | 83.71 | 1.3220 | 1.2702 | 0.3120 |
| 125 | 69.14 | 86.61 | 1.6214 | 1.4155 | 0.3477 |
| 150 | 65.36 | 89.80 | 1.8912 | 1.5456 | 0.3796 |
| 200 | 56.16 | 96.97 | 2.3679 | 1.7727 | 0.4354 |
| 250 | 45.04 | 105.03 | 2.7845 | 1.9626 | 0.4820 |
| 300 | 32.22 | 113.83 | 3.1569 | 2.1216 | 0.5211 |
| 350 | 17.88 | 123.27 | 3.4942 | 2.2541 | 0.5536 |
| 400 | 2.15 | 133.23 | 3.8026 | 2.3639 | 0.5806 |
| 450 | −14.85 | 143.61 | 4.0864 | 2.4545 | 0.6029 |
| 500 | −33.03 | 154.35 | 4.3490 | 2.5294 | 0.6213 |
| 600 | −72.59 | 176.67 | 4.8208 | 2.6428 | 0.6491 |
| 700 | −115.95 | 199.80 | 5.2345 | 2.7219 | 0.6685 |
| 800 | −162.67 | 223.52 | 5.6019 | 2.7785 | 0.6824 |
| 900 | −212.39 | 247.65 | 5.9316 | 2.8200 | 0.6926 |
| 1000 | −264.81 | 272.09 | 6.2304 | 2.8511 | 0.7003 |

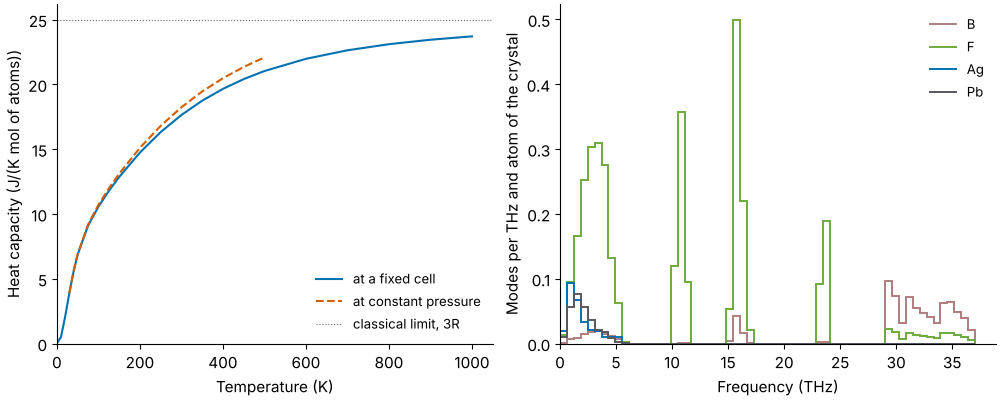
The lattice's heat capacity in S13 (left), and the density of the phonons from which it comes, divided among the elements by their shares of each mode's kinetic energy (right). The curve at constant pressure ends before the strain from warming passes 1.7% in the mean or 3% in one direction.

#### Stiffness

The cell was strained by ±0.6% in each of the six Voigt directions, with shears as engineering strains, and its atoms were relaxed each time. x, y and z are the Cartesian axes in which the conventional cell's unit vectors are a = (1.000, 0.000, 0.000), b = (0.173, 0.985, 0.000), c = (0.042, 0.118, 0.992). Stresses are in GPa, and positive in tension.

| Strain | xx | yy | zz | yz | xz | xy | Energy (meV/atom) | Largest shift (Å) |
| --- | --- | --- | --- | --- | --- | --- | --- | --- |
| +xx | 0.244 | 0.079 | 0.080 | −0.009 | 0.019 | 0.009 | 0.061 | 0.023 |
| −xx | −0.266 | −0.084 | −0.082 | 0.010 | −0.020 | −0.010 | 0.068 | 0.020 |
| +yy | 0.081 | 0.217 | 0.101 | −0.008 | −0.002 | 0.006 | 0.053 | 0.026 |
| −yy | −0.083 | −0.220 | −0.105 | 0.008 | 0.002 | −0.006 | 0.057 | 0.025 |
| +zz | 0.076 | 0.099 | 0.205 | 0.028 | −0.008 | 0.019 | 0.050 | 0.028 |
| −zz | −0.085 | −0.106 | −0.211 | −0.029 | 0.009 | −0.021 | 0.051 | 0.028 |
| +yz | −0.011 | −0.009 | 0.027 | 0.082 | −0.001 | 0.027 | 0.024 | 0.014 |
| −yz | 0.009 | 0.008 | −0.029 | −0.084 | 0.001 | −0.026 | 0.024 | 0.014 |
| +xz | 0.019 | −0.002 | −0.009 | −0.001 | 0.050 | −0.007 | 0.016 | 0.016 |
| −xz | −0.019 | 0.002 | 0.008 | 0.001 | −0.051 | 0.008 | 0.016 | 0.015 |
| +xy | 0.009 | 0.006 | 0.019 | 0.026 | −0.008 | 0.051 | 0.016 | 0.013 |
| −xy | −0.009 | −0.006 | −0.019 | −0.027 | 0.007 | −0.052 | 0.013 | 0.013 |

Each column of the stiffness is the difference between two such stresses over 0.012. So C₁₁ = (0.244 − (−0.266))/0.012 = 42.5 GPa. Making the matrix symmetric and giving it the relaxed structure's symmetry changes no entry by more than 0.1 GPa.

| C (GPa) | xx | yy | zz | yz | xz | xy |
| --- | --- | --- | --- | --- | --- | --- |
| xx | 42.5 | 13.7 | 13.5 | −1.7 | 3.2 | 1.5 |
| yy | 13.7 | 36.4 | 17.1 | −1.4 | −0.3 | 1.0 |
| zz | 13.5 | 17.1 | 34.6 | 4.7 | −1.5 | 3.3 |
| yz | −1.7 | −1.4 | 4.7 | 13.8 | −0.1 | 4.4 |
| xz | 3.2 | −0.3 | −1.5 | −0.1 | 8.4 | −1.3 |
| xy | 1.5 | 1.0 | 3.3 | 4.4 | −1.3 | 8.6 |

Its least eigenvalue is 5.3 GPa, so it resists every strain. Its inverse is the compliance S, and one over the sum of S's upper left nine entries is the static bulk modulus under even pressure, 21.9 GPa.

#### Grüneisen parameters

The force constants were calculated again in each of the twelve strained cells. A mode with eigenvector e and angular frequency ω then has γᵢ = −⟨e|∂D/∂εᵢ|e⟩/(2ω²) = −∂ln ω/∂εᵢ, where D is the dynamical matrix, and its volume parameter is the mean of γ along x, y and z. The optical modes at Γ are these. Modes within 0.005 THz share their mean. No separate long-range electric term is added to the phonons, so the splitting of longitudinal from transverse optical modes is missing at Γ and rough near it.

| Mode | THz | Mostly | γ xx | γ yy | γ zz | γ volume |
| --- | --- | --- | --- | --- | --- | --- |
| 4 | 0.51 | Ag 78% | −3.24 | 6.98 | 19.45 | 7.73 |
| 5 | 0.81 | Ag 58% | −0.48 | −0.96 | 2.30 | 0.29 |
| 6 | 0.98 | Pb 66% | 0.21 | −0.44 | 0.74 | 0.17 |
| 7 | 1.17 | Ag 51% | −0.66 | −2.52 | 0.45 | −0.91 |
| 8 | 1.34 | F 43% | 0.98 | −0.09 | 0.41 | 0.43 |
| 9 | 1.38 | F 85% | 6.97 | −1.23 | −1.64 | 1.37 |
| 10 | 1.43 | Ag 51% | 0.10 | −0.93 | 1.01 | 0.06 |
| 11 | 1.60 | F 78% | 1.25 | −0.55 | −0.74 | −0.01 |
| 12 | 1.66 | F 73% | 6.92 | 1.81 | −2.12 | 2.20 |
| 13 | 1.71 | F 49% | 0.34 | 1.16 | 2.73 | 1.41 |
| 14 | 1.82 | F 58% | −1.10 | −1.62 | −2.55 | −1.76 |
| 15 | 1.88 | F 63% | 1.33 | −1.03 | 0.45 | 0.25 |
| 16 | 1.94 | F 62% | 1.09 | 1.53 | 0.95 | 1.19 |
| 17 | 2.01 | F 61% | 3.49 | 0.16 | 1.79 | 1.81 |
| 18 | 2.19 | F 71% | 1.67 | 0.45 | −0.82 | 0.43 |
| 19 | 2.20 | F 84% | 1.30 | 1.32 | 1.74 | 1.45 |
| 20 | 2.28 | F 76% | 2.21 | 1.60 | 1.38 | 1.73 |
| 21 | 2.29 | F 86% | 2.21 | 1.60 | 1.38 | 1.73 |
| 22 | 2.46 | F 73% | 1.35 | 1.29 | 1.76 | 1.47 |
| 23 | 2.47 | F 85% | 3.38 | 1.90 | 2.23 | 2.50 |
| 24 | 2.60 | F 84% | 1.43 | 0.63 | 0.74 | 0.94 |
| 25 | 2.70 | F 78% | 2.05 | 0.94 | 1.51 | 1.50 |
| 26 | 2.89 | F 85% | 3.33 | 0.97 | 1.38 | 1.89 |
| 27 | 2.92 | F 76% | 3.64 | 0.40 | 1.88 | 1.97 |
| 28 | 2.97 | F 94% | 2.17 | 2.38 | 1.68 | 2.08 |
| 29 | 3.00 | F 79% | 4.30 | 2.27 | 1.74 | 2.77 |
| 30 | 3.06 | F 91% | 2.55 | 1.61 | 2.89 | 2.35 |
| 31 | 3.15 | F 90% | 2.58 | 1.90 | 1.21 | 1.90 |
| 32 | 3.20 | F 84% | 2.36 | 2.42 | 1.23 | 2.00 |
| 33 | 3.23 | F 63% | 2.10 | 1.14 | 1.45 | 1.56 |
| 34 | 3.43 | F 77% | 1.62 | 2.37 | 1.70 | 1.90 |
| 35 | 3.53 | F 78% | 0.80 | 2.16 | 1.92 | 1.63 |
| 36 | 3.61 | F 73% | 1.97 | 2.27 | 1.15 | 1.80 |
| 37 | 3.79 | F 82% | 1.42 | 0.57 | 0.89 | 0.96 |
| 38 | 3.80 | F 92% | 2.73 | 2.67 | 1.96 | 2.46 |
| 39 | 3.91 | F 88% | 1.41 | 1.03 | 0.94 | 1.13 |
| 40 | 3.92 | F 88% | 1.41 | 1.03 | 0.94 | 1.13 |
| 41 | 4.24 | F 89% | 1.88 | 1.12 | 2.18 | 1.73 |
| 42 | 4.26 | F 94% | 1.91 | 1.54 | 1.53 | 1.66 |
| 43 | 4.32 | F 79% | 1.34 | 0.79 | 1.40 | 1.17 |
| 44 | 4.41 | F 73% | 2.00 | 1.37 | 2.87 | 2.08 |
| 45 | 4.59 | F 75% | 0.43 | 1.46 | 0.42 | 0.77 |
| 46 | 4.63 | F 93% | 0.34 | 0.96 | 1.38 | 0.89 |
| 47 | 5.05 | F 86% | 0.11 | 1.18 | 1.20 | 0.83 |
| 48 | 5.51 | F 78% | −0.01 | 1.46 | 0.10 | 0.51 |
| 49 | 10.08 | F 100% | −0.06 | −0.05 | 0.23 | 0.04 |
| 50 | 10.10 | F 100% | 0.04 | −0.01 | 0.13 | 0.05 |
| 51 | 10.49 | F 100% | 0.19 | 0.15 | 0.31 | 0.22 |
| 52 | 10.53 | F 100% | 0.21 | 0.16 | 0.29 | 0.22 |
| 53 | 10.72 | F 100% | 0.23 | 0.26 | 0.19 | 0.23 |
| 54 | 10.79 | F 100% | 0.10 | 0.05 | 0.27 | 0.14 |
| 55 | 10.89 | F 100% | 0.20 | 0.22 | 0.09 | 0.17 |
| 56 | 10.90 | F 100% | 0.15 | 0.33 | 0.19 | 0.22 |
| 57 | 10.92 | F 100% | 0.39 | 0.56 | 0.18 | 0.37 |
| 58 | 11.10 | F 100% | 0.46 | 0.24 | 0.08 | 0.26 |
| 59 | 11.31 | F 100% | 0.13 | 0.30 | 0.18 | 0.20 |
| 60 | 11.35 | F 100% | 0.14 | 0.32 | 0.27 | 0.24 |
| 61 | 15.46 | F 91% | 0.00 | −0.08 | −0.08 | −0.05 |
| 62 | 15.55 | F 91% | 0.09 | 0.11 | 0.15 | 0.12 |
| 63 | 15.56 | F 92% | 0.01 | 0.14 | 0.15 | 0.10 |
| 64 | 15.60 | F 91% | 0.07 | 0.15 | 0.14 | 0.12 |
| 65 | 15.62 | F 92% | 0.13 | 0.05 | 0.10 | 0.09 |
| 66 | 15.62 | F 92% | 0.13 | 0.05 | 0.10 | 0.09 |
| 67 | 15.65 | F 92% | 0.06 | 0.00 | 0.03 | 0.03 |
| 68 | 15.75 | F 91% | 0.20 | 0.13 | 0.26 | 0.20 |
| 69 | 15.76 | F 92% | 0.11 | −0.02 | 0.14 | 0.08 |
| 70 | 15.87 | F 92% | 0.11 | 0.01 | 0.16 | 0.09 |
| 71 | 15.92 | F 93% | 0.19 | 0.20 | 0.11 | 0.17 |
| 72 | 15.93 | F 92% | 0.17 | 0.22 | 0.07 | 0.15 |
| 73 | 16.06 | F 92% | 0.17 | 0.13 | 0.05 | 0.12 |
| 74 | 16.09 | F 92% | 0.12 | 0.10 | 0.06 | 0.09 |
| 75 | 16.12 | F 93% | 0.15 | 0.16 | 0.08 | 0.13 |
| 76 | 16.13 | F 93% | 0.15 | 0.13 | 0.08 | 0.12 |
| 77 | 16.57 | F 93% | 0.14 | 0.17 | 0.18 | 0.16 |
| 78 | 16.58 | F 93% | 0.15 | 0.19 | 0.19 | 0.17 |
| 79 | 23.37 | F 98% | 0.12 | 0.09 | 0.12 | 0.11 |
| 80 | 23.38 | F 98% | 0.10 | 0.11 | 0.15 | 0.12 |
| 81 | 23.49 | F 98% | 0.02 | 0.09 | 0.09 | 0.07 |
| 82 | 23.54 | F 99% | 0.00 | 0.10 | 0.10 | 0.07 |
| 83 | 23.58 | F 99% | 0.07 | 0.11 | 0.13 | 0.11 |
| 84 | 23.72 | F 99% | 0.06 | 0.11 | 0.13 | 0.10 |
| 85 | 29.06 | B 81% | −0.11 | −0.05 | 0.15 | 0.00 |
| 86 | 29.25 | B 81% | −0.10 | −0.07 | 0.19 | 0.01 |
| 87 | 29.48 | B 81% | −0.29 | 0.18 | 0.13 | 0.01 |
| 88 | 29.51 | B 81% | −0.21 | 0.12 | 0.06 | −0.01 |
| 89 | 30.11 | B 81% | −0.10 | 0.07 | 0.11 | 0.03 |
| 90 | 30.37 | B 81% | −0.13 | 0.14 | 0.10 | 0.04 |
| 91 | 31.07 | B 81% | 0.21 | −0.03 | −0.02 | 0.05 |
| 92 | 31.37 | B 81% | 0.16 | −0.02 | −0.16 | −0.01 |
| 93 | 31.70 | B 81% | 0.20 | −0.05 | −0.14 | 0.00 |
| 94 | 31.97 | B 80% | 0.11 | 0.06 | −0.01 | 0.06 |
| 95 | 32.44 | B 79% | 0.17 | 0.10 | 0.06 | 0.11 |
| 96 | 34.04 | B 79% | 0.24 | 0.06 | 0.23 | 0.18 |
| 97 | 34.41 | B 79% | 0.26 | 0.22 | 0.26 | 0.25 |
| 98 | 34.45 | B 79% | 0.16 | 0.40 | 0.14 | 0.23 |
| 99 | 34.71 | B 79% | 0.25 | 0.16 | 0.23 | 0.21 |
| 100 | 34.83 | B 79% | 0.19 | 0.17 | 0.11 | 0.16 |
| 101 | 36.52 | B 79% | 0.15 | 0.13 | 0.24 | 0.17 |
| 102 | 36.62 | B 79% | 0.21 | 0.23 | 0.21 | 0.22 |

Over the whole mesh, with the branches numbered by frequency at each wave vector:

| Branch | Range (THz) | Mean γ | Its standard deviation | Heat capacity at 300 K (k) | Mostly |
| --- | --- | --- | --- | --- | --- |
| 1 | 0.18i to 0.73 | 4.90 | 3.38 | 0.987 | Ag 51% |
| 2 | 0.22 to 0.92 | 1.40 | 1.72 | 0.999 | F 44% |
| 3 | 0.34 to 1.00 | 1.73 | 2.31 | 0.998 | F 40% |
| 4 | 0.54 to 1.13 | 1.02 | 1.55 | 0.998 | Ag 39% |
| 5 | 0.71 to 1.21 | 0.89 | 1.34 | 0.998 | Ag 39% |
| 6 | 0.87 to 1.33 | 1.22 | 1.00 | 0.997 | F 37% |
| 7 | 1.06 to 1.42 | 0.79 | 0.86 | 0.997 | F 43% |
| 8 | 1.16 to 1.55 | 1.20 | 0.82 | 0.996 | F 43% |
| 9 | 1.26 to 1.63 | 1.30 | 0.90 | 0.995 | F 45% |
| 10 | 1.39 to 1.70 | 1.29 | 0.82 | 0.995 | F 53% |
| 11 | 1.47 to 1.76 | 1.18 | 0.72 | 0.994 | F 54% |
| 12 | 1.59 to 1.87 | 1.08 | 0.62 | 0.994 | F 59% |
| 13 | 1.64 to 1.93 | 0.68 | 0.62 | 0.993 | F 61% |
| 14 | 1.77 to 1.98 | 0.31 | 0.73 | 0.992 | F 66% |
| 15 | 1.85 to 2.05 | 0.81 | 0.65 | 0.992 | F 66% |
| 16 | 1.91 to 2.14 | 1.06 | 0.40 | 0.991 | F 72% |
| 17 | 1.98 to 2.23 | 1.20 | 0.42 | 0.990 | F 70% |
| 18 | 2.09 to 2.35 | 1.27 | 0.40 | 0.990 | F 73% |
| 19 | 2.15 to 2.47 | 1.43 | 0.36 | 0.989 | F 74% |
| 20 | 2.25 to 2.50 | 1.49 | 0.31 | 0.988 | F 76% |
| 21 | 2.30 to 2.61 | 1.65 | 0.36 | 0.987 | F 76% |
| 22 | 2.37 to 2.68 | 1.61 | 0.37 | 0.986 | F 77% |
| 23 | 2.41 to 2.73 | 1.57 | 0.34 | 0.986 | F 79% |
| 24 | 2.58 to 2.84 | 1.69 | 0.32 | 0.984 | F 82% |
| 25 | 2.64 to 2.89 | 1.71 | 0.32 | 0.984 | F 82% |
| 26 | 2.74 to 3.00 | 1.90 | 0.32 | 0.983 | F 82% |
| 27 | 2.84 to 3.06 | 1.79 | 0.32 | 0.982 | F 81% |
| 28 | 2.90 to 3.17 | 1.75 | 0.31 | 0.981 | F 83% |
| 29 | 2.94 to 3.23 | 1.83 | 0.48 | 0.980 | F 83% |
| 30 | 2.99 to 3.29 | 1.64 | 0.44 | 0.979 | F 83% |
| 31 | 3.09 to 3.34 | 1.65 | 0.38 | 0.978 | F 85% |
| 32 | 3.18 to 3.42 | 1.80 | 0.41 | 0.977 | F 83% |
| 33 | 3.25 to 3.50 | 1.73 | 0.30 | 0.976 | F 82% |
| 34 | 3.40 to 3.56 | 1.87 | 0.28 | 0.974 | F 82% |
| 35 | 3.49 to 3.63 | 1.92 | 0.31 | 0.974 | F 85% |
| 36 | 3.56 to 3.77 | 1.80 | 0.32 | 0.972 | F 85% |
| 37 | 3.64 to 3.83 | 1.84 | 0.32 | 0.971 | F 86% |
| 38 | 3.75 to 3.98 | 1.76 | 0.44 | 0.969 | F 87% |
| 39 | 3.85 to 4.05 | 1.56 | 0.44 | 0.967 | F 87% |
| 40 | 3.95 to 4.18 | 1.35 | 0.35 | 0.966 | F 89% |
| 41 | 4.03 to 4.28 | 1.40 | 0.29 | 0.964 | F 87% |
| 42 | 4.11 to 4.39 | 1.46 | 0.33 | 0.963 | F 85% |
| 43 | 4.17 to 4.52 | 1.40 | 0.26 | 0.961 | F 86% |
| 44 | 4.25 to 4.72 | 1.36 | 0.28 | 0.960 | F 82% |
| 45 | 4.40 to 4.76 | 1.28 | 0.20 | 0.957 | F 82% |
| 46 | 4.55 to 5.03 | 1.19 | 0.20 | 0.953 | F 79% |
| 47 | 4.76 to 5.37 | 0.92 | 0.32 | 0.948 | F 79% |
| 48 | 5.10 to 5.70 | 0.49 | 0.12 | 0.942 | F 74% |
| 49 | 10.07 to 10.14 | 0.06 | 0.02 | 0.808 | F 100% |
| 50 | 10.10 to 10.24 | 0.08 | 0.01 | 0.806 | F 100% |
| 51 | 10.45 to 10.54 | 0.18 | 0.02 | 0.795 | F 100% |
| 52 | 10.52 to 10.62 | 0.21 | 0.03 | 0.792 | F 100% |
| 53 | 10.61 to 10.73 | 0.23 | 0.02 | 0.789 | F 100% |
| 54 | 10.65 to 10.83 | 0.25 | 0.03 | 0.787 | F 100% |
| 55 | 10.82 to 10.92 | 0.21 | 0.03 | 0.782 | F 100% |
| 56 | 10.89 to 10.98 | 0.21 | 0.02 | 0.780 | F 100% |
| 57 | 10.92 to 11.06 | 0.23 | 0.03 | 0.778 | F 100% |
| 58 | 11.01 to 11.10 | 0.23 | 0.02 | 0.776 | F 100% |
| 59 | 11.31 to 11.44 | 0.23 | 0.02 | 0.764 | F 100% |
| 60 | 11.34 to 11.58 | 0.28 | 0.03 | 0.761 | F 100% |
| 61 | 15.34 to 15.46 | 0.00 | 0.04 | 0.617 | F 91% |
| 62 | 15.37 to 15.56 | 0.08 | 0.02 | 0.615 | F 92% |
| 63 | 15.41 to 15.58 | 0.05 | 0.05 | 0.614 | F 92% |
| 64 | 15.50 to 15.61 | 0.12 | 0.02 | 0.612 | F 92% |
| 65 | 15.54 to 15.63 | 0.11 | 0.03 | 0.610 | F 92% |
| 66 | 15.56 to 15.66 | 0.09 | 0.04 | 0.610 | F 92% |
| 67 | 15.58 to 15.67 | 0.07 | 0.05 | 0.608 | F 92% |
| 68 | 15.62 to 15.76 | 0.11 | 0.04 | 0.607 | F 92% |
| 69 | 15.68 to 15.86 | 0.11 | 0.04 | 0.604 | F 92% |
| 70 | 15.74 to 15.89 | 0.12 | 0.02 | 0.602 | F 92% |
| 71 | 15.85 to 15.92 | 0.13 | 0.02 | 0.600 | F 92% |
| 72 | 15.90 to 15.95 | 0.13 | 0.02 | 0.598 | F 92% |
| 73 | 16.01 to 16.09 | 0.12 | 0.01 | 0.593 | F 93% |
| 74 | 16.07 to 16.13 | 0.12 | 0.02 | 0.591 | F 93% |
| 75 | 16.10 to 16.16 | 0.13 | 0.02 | 0.590 | F 93% |
| 76 | 16.12 to 16.32 | 0.11 | 0.01 | 0.587 | F 93% |
| 77 | 16.54 to 16.59 | 0.15 | 0.01 | 0.574 | F 93% |
| 78 | 16.58 to 16.76 | 0.16 | 0.01 | 0.571 | F 93% |
| 79 | 23.35 to 23.40 | 0.11 | 0.00 | 0.349 | F 98% |
| 80 | 23.38 to 23.47 | 0.13 | 0.01 | 0.348 | F 98% |
| 81 | 23.46 to 23.52 | 0.06 | 0.01 | 0.345 | F 98% |
| 82 | 23.49 to 23.59 | 0.07 | 0.01 | 0.344 | F 98% |
| 83 | 23.53 to 23.62 | 0.10 | 0.01 | 0.343 | F 99% |
| 84 | 23.55 to 23.72 | 0.09 | 0.00 | 0.342 | F 99% |
| 85 | 29.07 to 29.61 | 0.01 | 0.01 | 0.205 | B 81% |
| 86 | 29.25 to 29.66 | 0.01 | 0.01 | 0.202 | B 81% |
| 87 | 29.41 to 29.84 | 0.01 | 0.01 | 0.200 | B 81% |
| 88 | 29.57 to 30.08 | 0.02 | 0.01 | 0.196 | B 81% |
| 89 | 29.91 to 30.69 | −0.01 | 0.03 | 0.187 | B 81% |
| 90 | 30.39 to 31.10 | 0.05 | 0.02 | 0.176 | B 81% |
| 91 | 31.04 to 31.53 | 0.03 | 0.03 | 0.172 | B 81% |
| 92 | 31.38 to 32.00 | 0.00 | 0.03 | 0.164 | B 80% |
| 93 | 31.73 to 32.46 | 0.04 | 0.02 | 0.157 | B 80% |
| 94 | 31.94 to 32.88 | 0.07 | 0.02 | 0.151 | B 80% |
| 95 | 32.44 to 33.74 | 0.09 | 0.02 | 0.143 | B 80% |
| 96 | 33.50 to 34.18 | 0.12 | 0.04 | 0.132 | B 79% |
| 97 | 34.05 to 34.56 | 0.23 | 0.03 | 0.125 | B 79% |
| 98 | 34.44 to 34.83 | 0.23 | 0.03 | 0.122 | B 79% |
| 99 | 34.65 to 35.59 | 0.21 | 0.04 | 0.118 | B 79% |
| 100 | 34.92 to 36.53 | 0.21 | 0.02 | 0.111 | B 79% |
| 101 | 35.29 to 36.72 | 0.20 | 0.02 | 0.107 | B 79% |
| 102 | 35.62 to 37.04 | 0.22 | 0.01 | 0.102 | B 79% |

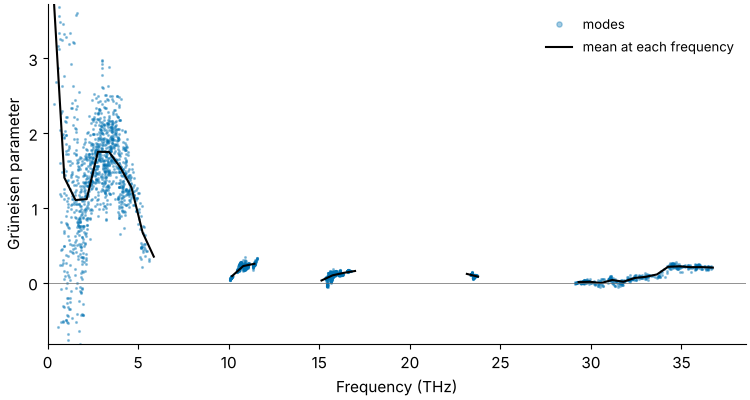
The volume Grüneisen parameters of 2,500 modes of S13 picked at random from the mesh, of which 30 lie outside the plot. A positive one softens as the crystal swells. Modes with a negative one hold 4.2% of the heat capacity at 300 K.

#### Expansion to first order

Warming at a fixed cell builds up a thermal pressure, positive in compression, whose slope with temperature is Σ c·γᵢ/V over the modes, where c is a mode's heat capacity. Letting the cell yield turns that into α = S·Σ c·γ/V. At 300 K, Cv = 2.1216 k per atom and V = 13.040 Å³ per atom, so Cv/V = 2.2463 MPa/K.

| Direction | γ, weighted by heat capacity | Thermal pressure's slope (MPa/K) | α (10⁻⁶/K) |
| --- | --- | --- | --- |
| xx | 1.217 | 2.733 | 42.94 |
| yy | 0.812 | 1.824 | 14.61 |
| zz | 0.979 | 2.199 | 40.20 |
| yz | 0.039 | 0.088 | −6.91 |
| xz | 0.165 | 0.372 | 38.41 |
| xy | 0.136 | 0.306 | 20.32 |

The first three add up to a volume coefficient of 97.8×10⁻⁶/K, and the shears are engineering strains. The tensor's principal values are 7.9, 28.4, 61.4×10⁻⁶/K. Zero-point motion alone swells the static cell by 1.04% in volume. The heat capacity at constant pressure adds T·V·α·C·α, which is 0.0715 k per atom at 300 K.

| T (K) | γ = αBV/Cv | α along a (10⁻⁶/K) | along b | along c | α volume | Volume over the static one (%) | Cp (J/(K mol of atoms)) |
| --- | --- | --- | --- | --- | --- | --- | --- |
| 30 | 1.434 | 11.69 | −0.58 | 22.63 | 32.45 | 1.085 | 3.900 |
| 40 | 1.409 | 19.38 | 2.38 | 25.84 | 45.31 | 1.124 | 5.550 |
| 50 | 1.401 | 25.06 | 5.27 | 28.57 | 55.88 | 1.174 | 6.895 |
| 75 | 1.376 | 33.19 | 10.39 | 33.12 | 72.74 | 1.338 | 9.178 |
| 100 | 1.327 | 37.01 | 13.25 | 35.59 | 81.51 | 1.532 | 10.703 |
| 125 | 1.265 | 39.09 | 14.97 | 37.07 | 86.61 | 1.742 | 11.967 |
| 150 | 1.203 | 40.35 | 16.10 | 38.07 | 89.90 | 1.963 | 13.106 |
| 200 | 1.095 | 41.77 | 17.50 | 39.35 | 93.88 | 2.424 | 15.107 |
| 250 | 1.014 | 42.50 | 18.35 | 40.17 | 96.21 | 2.899 | 16.799 |
| 300 | 0.953 | 42.95 | 18.93 | 40.75 | 97.76 | 3.384 | 18.234 |
| 350 | 0.907 | 43.24 | 19.35 | 41.18 | 98.88 | 3.876 | 19.450 |
| 400 | 0.872 | 43.45 | 19.67 | 41.51 | 99.72 | 4.373 | 20.476 |
| 450 | 0.846 | 43.61 | 19.92 | 41.77 | 100.37 | 4.873 | 21.344 |
| 500 | 0.825 | 43.74 | 20.12 | 41.98 | 100.89 | 5.376 | 22.080 |

Under 30 K the mesh is too coarse for the few modes that count. By 600 K the strain from warming has passed 1.7% in the mean or 3% in one direction, and a theory of first order gives no value.

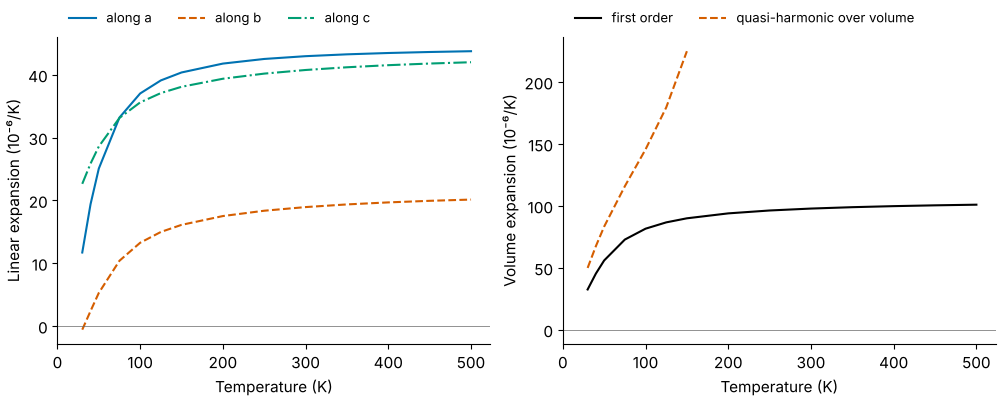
The coefficients of thermal expansion of S13, along the conventional cell's axes to first order (left) and of its volume (right). The first-order curves end before the strain from warming passes 1.7% in the mean or 3% in one direction. The quasi-harmonic curve ends where its least free energy leaves the volumes in the fit, or at 1,000 K.

#### The quasi-harmonic approximation over volume

At each of these volumes the cell's shape and the atoms were relaxed in the static potential, and the phonons were calculated again. Energies are in meV per atom, the static one being measured from the static minimum.

| Change (%) | Volume (Å³/atom) | Static energy | Static pressure (GPa) | Lowest mode (THz) | Mean (THz) | Phonons' free energy at 0 K | 300 K | 600 K | 900 K | In the fit |
| --- | --- | --- | --- | --- | --- | --- | --- | --- | --- | --- |
| −3.5 | 12.584 | 1.21 | 0.891 | 0.20i | 12.613 | 78.24 | 34.70 | −67.90 | −205.44 | no |
| −2.0 | 12.779 | 0.38 | 0.479 | 0.18i | 12.558 | 77.90 | 33.67 | −69.84 | −208.31 | no |
| −1.0 | 12.910 | 0.09 | 0.229 | 0.18i | 12.523 | 77.69 | 32.99 | −71.12 | −210.21 | yes |
| 0.0 | 13.040 | 0.00 | 0.000 | 0.18i | 12.489 | 77.48 | 32.24 | −72.55 | −212.33 | yes |
| 1.0 | 13.170 | 0.09 | −0.212 | 0.16i | 12.465 | 77.33 | 31.88 | −73.21 | −213.31 | yes |
| 2.0 | 13.301 | 0.34 | −0.419 | 0.15i | 12.429 | 77.10 | 31.04 | −74.81 | −215.67 | yes |
| 3.5 | 13.497 | 0.99 | −0.651 | 0.19i | 12.390 | 76.86 | 29.87 | −77.06 | −219.01 | yes |
| 5.0 | 13.692 | 1.80 | −0.734 | 0.18i | 12.370 | 76.74 | 29.79 | −77.18 | −219.18 | no |
| 7.0 | 13.953 | 3.09 | −0.833 | 0.19i | 12.349 | 76.60 | 29.49 | −77.72 | −219.97 | no |
| 9.5 | 14.279 | 4.89 | −0.943 | 0.19i | 12.320 | 76.42 | 28.93 | −78.79 | −221.55 | no |

Modes that are imaginary or under 0.1 THz are left out of the sums, and take their entropy with them. So the fit uses the longest run of volumes round the static one in which a real lowest mode keeps a third of its frequency, the share that is left out changes by under 0.05%, the cell relaxed, and the results lie on smooth curves.

The static energy is fitted by a third-order Birch–Murnaghan curve, which gives the calculated pressures within 0.02 GPa, and the phonons' free energy by a parabola, which misses it at 300 K by at most 0.145 meV per atom. Their sum F is least at the equilibrium volume. There B = V·∂²F/∂V², α = (∂s/∂V)/B with s the entropy, and Cp = Cv + T·V·B·α².

| T (K) | Volume (Å³/atom) | B (GPa) | α volume (10⁻⁶/K) | The same to first order | Cp (J/(K mol of atoms)) |
| --- | --- | --- | --- | --- | --- |
| 0 | 13.1780 | 20.9 | 0.0 | 0.0 | 0.000 |
| 50 | 13.2047 | 19.0 | 83.2 | 55.9 | 7.005 |
| 75 | 13.2377 | 17.6 | 115.8 | 72.7 | 9.318 |
| 100 | 13.2810 | 16.0 | 145.5 | 81.5 | 10.908 |
| 125 | 13.3348 | 14.3 | 179.4 | 86.6 | 12.302 |
| 150 | 13.4020 | 12.4 | 224.8 | 89.9 | 13.682 |

By 200 K the least free energy has left the volumes in the fit, and no value is given.

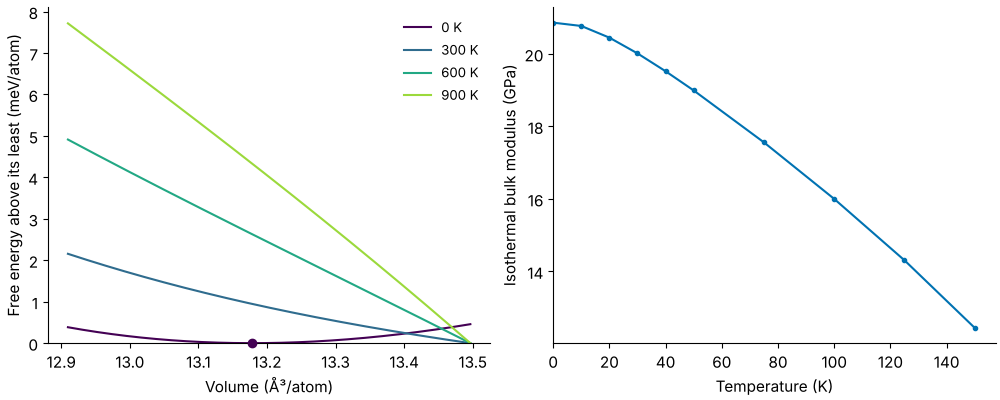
The fitted quasi-harmonic free energy of S13 against volume, each curve measured from its own lowest value, with a dot on each minimum that lies inside the range (left). The bulk modulus is the curvature at the minimum (right).

#### Error bars

The first-order calculation was repeated with a supercell of 1360 atoms, a mesh of 10×4×4 and strains of ±1.0%. Its lowest mode is 0.33i THz. At 300 K the two runs give the following.

| Run | α along a (10⁻⁶/K) | along b | along c | α volume | γ = αBV/Cv | Static B (GPa) | Cp (J/(K mol of atoms)) | Entropy (J/(K mol of atoms)) |
| --- | --- | --- | --- | --- | --- | --- | --- | --- |
| Main | 42.95 | 18.93 | 40.75 | 97.76 | 0.95 | 21.90 | 18.23 | 26.25 |
| Repeated | 47.03 | 2.16 | 39.77 | 82.37 | 0.81 | 21.99 | 18.16 | 26.26 |

The route over volume ends at 150 K, so the two theories' difference there is carried to 300 K in proportion to the temperature.

| Value | Source | Arithmetic | Change |
| --- | --- | --- | --- |
| Volume expansion, first order (10⁻⁶/K) | supercell, mesh and strain | 82.37 − 97.76 | −15.39 |
| Volume expansion, first order (10⁻⁶/K) | the two theories | (224.79 − 89.90) × 300/150 | 269.78 |
| Grüneisen parameter, αBV/Cv | supercell, mesh and strain | 0.81 − 0.95 | −0.14 |
| Grüneisen parameter, αBV/Cv | the two theories | 269.78 × 0.0097, which is BV/Cv in 10⁶ K | 2.62 |
| Cp (J/(K mol of atoms)) | supercell, mesh and strain | 18.16 − 18.23 | −0.07 |
| Cp (J/(K mol of atoms)) | the expansion's bar | 2 × 270.22/97.76 × 0.59, which is Cp − Cv | 3.26 |
| Vibrational entropy (J/(K mol of atoms)) | supercell, mesh and strain | 26.26 − 26.25 | 0.01 |
| Static bulk modulus (GPa) | supercell, mesh and strain | 21.99 − 21.90 | 0.09 |

A value's bar is the root of the sum of the squares of its changes, and at least one in the last place that is printed.

### The polymorph's values

| At 300 K | Value | Error bar | The bar covers |
| --- | --- | --- | --- |
| Volume expansion, first order (10⁻⁶/K) | 97.8 | ±270.2 | supercell, mesh and strain; the two theories |
| Grüneisen parameter, αBV/Cv | 0.95 | ±2.62 | supercell, mesh and strain; the two theories |
| Cp (J/(K mol of atoms)) | 18.23 | ±3.26 | supercell, mesh and strain; the expansion's bar |
| Vibrational entropy (J/(K mol of atoms)) | 26.25 | ±0.01 | supercell, mesh and strain |
| Static bulk modulus (GPa) | 21.9 | ±0.1 | supercell, mesh and strain |
| Cp (J/(g K)) | 0.539 | ±0.096 | supercell, mesh and strain; the expansion's bar |
| Debye temperature of the hot limit, from the mean square frequency (K) | 1042 | not calculated | nothing |

The linear expansion of S13 at 300 K, to first order and in 10⁻⁶/K, is:

| Run | Along a | Along b | Along c | Least principal value | Middle | Greatest |
| --- | --- | --- | --- | --- | --- | --- |
| Main | 42.9 | 18.9 | 40.7 | 7.9 | 28.4 | 61.4 |
| Repeated with other settings | 47.0 | 2.2 | 39.8 | −10.8 | 30.3 | 62.8 |

As a test, six supercells were drawn from the harmonic phonons' own distribution of displacements, with zero-point motion. This is the rms force that the harmonic constants miss in them, as a share of the whole, at the first of 100, 300 and 600 K where it passes 40%. The test's supercell is smaller than the phonons', and has harmonic constants of its own. A large share need not shift an element's mean frequency much.

| T (K) | All atoms of S13 | B | F | Ag | Pb |
| --- | --- | --- | --- | --- | --- |
| 100 | 28% | 24% | 32% | 50% | 23% |
| 300 | 57% | 32% | 66% | 85% | 45% |

No bar covers anharmonicity beyond the quasi-harmonic level or the functional's error. Even at 100 K the two routes give 81.5 and 145.5 × 10⁻⁶/K for S13, so their difference may be partly numerical. With the force constants interpolated between the supercell's own wave vectors, S13 has imaginary modes down to 0.27i THz, which are left out of any sum that meets them. At q = (−1/13, −1/13, −1/13) in the conventional cell's reciprocal axes, interpolation gives 0.27i THz, and a supercell that holds that wave vector gives 0.25 THz. So that mode is an artefact of the interpolation. In S13 57% of the rms force at 300 K isn't harmonic, so its values at that temperature and above are rough. For Ag in S13 50% of the rms force isn't harmonic at 100 K, so that element's motion is rough from there. No separate long-range electric term is added to the phonons, so the splitting of longitudinal from transverse optical modes is missing at Γ and rough near it. Values above room temperature assume that the phase survives.

## Inelastic neutron scattering of polymorph S13

The phonons here are calculated in the learned interatomic potential that was used for the structure search.

A neutron that creates a phonon loses that phonon's energy, so the scattering at each momentum transfer Q maps the spectrum. For one mode of angular frequency ω and eigenvector e, the strength is |Σ b·exp(−Q·U·Q/2)·(Q·e)/√m|²·(n + 1)·ħ/(2ω). Σ runs over the primitive cell's N atoms, b is the natural element's coherent scattering length in pymatgen's table, U the atom's mean square displacement, m its mass and n the mode's occupation. The dynamical matrix is taken at Q with the atoms' positions in its phases, so e already holds the phase factor through which the atoms interfere. S(Q, E) is the sum of the strengths in an energy bin, averaged over the directions of Q, and divided by N and by the bin's width. Modes under 0.1 THz are left out.

### Polymorph S13

The phonons are the learned potential's, from a supercell of 2720 atoms. In each of 40 shells of Q, 0.25 1/Å thick, 100 vectors were drawn at random. The table gives S(Q, E) in thousandths of fm² per meV and atom, averaged over ranges of Q in 1/Å. Empty rows are skipped. Below the optical modes the scattering comes from few of the vectors, and is the least sure. Warming fills the low modes, but its thermal factor also weakens every one-phonon line, so the warm spectrum can lie under the cold one at high energies.

| Energy (meV) | 20 K, Q 0 to 2 | 20 K, Q 2 to 4 | 20 K, Q 4 to 6 | 20 K, Q 6 to 8 | 20 K, Q 8 to 10 | 300 K, Q 2 to 10 |
| --- | --- | --- | --- | --- | --- | --- |
| 0.0 to 2.6 | 7.2 | 35.2 | 99.4 | 211.3 | 297.5 | 373.2 |
| 2.6 to 5.2 | 10.2 | 93.9 | 252.1 | 386.4 | 587.8 | 497.3 |
| 5.2 to 7.8 | 8.5 | 89.3 | 212.8 | 334.2 | 493.1 | 298.4 |
| 7.8 to 10.4 | 9.1 | 79.4 | 199.7 | 305.7 | 449.3 | 204.3 |
| 10.4 to 13.1 | 10.4 | 70.0 | 176.5 | 280.7 | 403.2 | 155.9 |
| 13.1 to 15.7 | 9.8 | 61.4 | 147.4 | 229.3 | 342.9 | 121.3 |
| 15.7 to 18.3 | 7.0 | 42.6 | 102.0 | 168.1 | 249.4 | 78.9 |
| 18.3 to 20.9 | 4.4 | 15.9 | 41.9 | 67.4 | 102.4 | 29.9 |
| 20.9 to 23.5 | 1.8 | 6.3 | 16.6 | 28.1 | 38.3 | 10.8 |
| 23.5 to 26.1 | 0.0 | 0.0 | 0.2 | 0.0 | 0.1 | 0.0 |
| 39.2 to 41.8 | 0.2 | 1.5 | 3.8 | 6.1 | 6.9 | 1.0 |
| 41.8 to 44.4 | 1.9 | 11.6 | 32.6 | 53.9 | 67.5 | 11.0 |
| 44.4 to 47.0 | 2.4 | 12.1 | 32.8 | 52.3 | 65.0 | 11.5 |
| 47.0 to 49.6 | 0.6 | 3.2 | 8.2 | 13.3 | 16.8 | 2.8 |
| 62.7 to 65.3 | 1.8 | 10.0 | 52.0 | 63.8 | 99.7 | 16.7 |
| 65.3 to 67.9 | 1.8 | 7.4 | 37.3 | 48.5 | 73.7 | 13.0 |
| 67.9 to 70.5 | 0.5 | 2.1 | 10.5 | 13.6 | 19.4 | 3.4 |
| 94.0 to 96.6 | 0.1 | 0.3 | 1.2 | 1.8 | 2.0 | 0.4 |
| 96.6 to 99.2 | 2.3 | 4.6 | 19.0 | 31.3 | 36.5 | 7.0 |
| 120.1 to 122.7 | 0.5 | 5.1 | 8.3 | 19.0 | 23.1 | 5.6 |
| 122.7 to 125.4 | 0.3 | 3.6 | 4.9 | 10.7 | 15.8 | 3.6 |
| 125.4 to 128.0 | 0.2 | 1.5 | 2.2 | 5.0 | 6.2 | 1.5 |
| 128.0 to 130.6 | 0.3 | 3.9 | 5.2 | 12.6 | 16.4 | 3.9 |
| 130.6 to 133.2 | 0.3 | 2.8 | 4.3 | 9.6 | 12.0 | 2.9 |
| 133.2 to 135.8 | 0.2 | 2.2 | 3.1 | 7.9 | 9.8 | 2.3 |
| 135.8 to 138.4 | 0.1 | 1.5 | 1.9 | 5.4 | 7.1 | 1.6 |
| 138.4 to 141.0 | 0.1 | 1.7 | 2.7 | 6.3 | 7.9 | 1.8 |
| 141.0 to 143.6 | 0.3 | 3.4 | 4.7 | 11.2 | 14.2 | 3.2 |
| 143.6 to 146.2 | 0.2 | 2.7 | 3.4 | 8.8 | 11.1 | 2.4 |
| 146.2 to 148.9 | 0.2 | 2.2 | 3.0 | 7.4 | 9.4 | 2.0 |
| 148.9 to 151.5 | 0.1 | 1.5 | 2.0 | 5.8 | 6.3 | 1.5 |
| 151.5 to 154.1 | 0.0 | 0.3 | 0.5 | 1.2 | 1.4 | 0.3 |

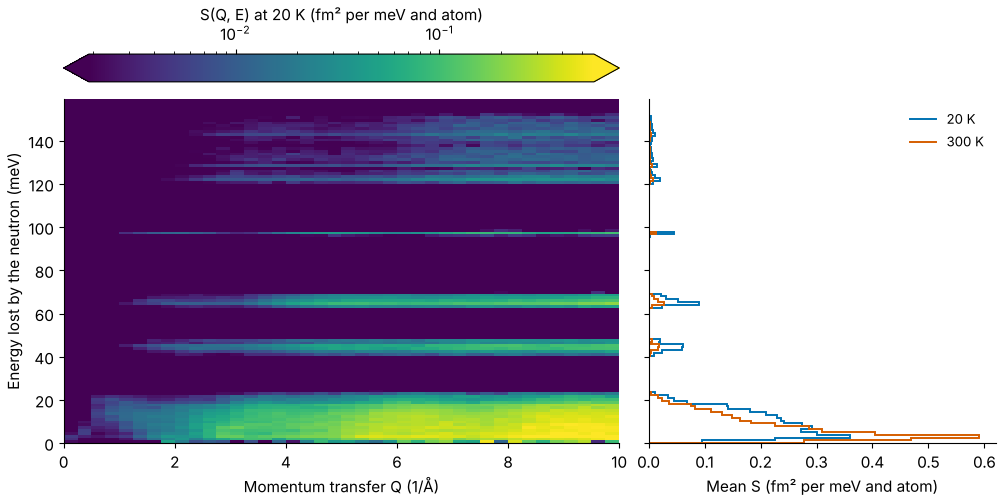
The coherent one-phonon scattering by a powder of S13 at 20 K (left, on a logarithmic scale), and its mean over Q from 2 to 10 1/Å at two temperatures (right). The speckle comes from sampling 100 vectors in each shell of Q.

These are the peaks of the mean spectrum at 20 K. A peak is a bin, 1.31 meV wide, that stands over three combined standard errors above the dip between it and any higher one. The search starts after the first bin that lies wholly above 0.1 THz, and at most the ten highest are listed.

| Energy (meV) | THz | S (fm² per meV and atom) | Standard error of S over ten batches of directions |
| --- | --- | --- | --- |
| 3.3 | 0.79 | 0.3600 | ±0.0061 |
| 45.1 | 10.89 | 0.0623 | ±0.0010 |
| 64.6 | 15.63 | 0.0893 | ±0.0009 |
| 97.3 | 23.52 | 0.0447 | ±0.0004 |
| 122.1 | 29.52 | 0.0205 | ±0.0004 |
| 128.6 | 31.10 | 0.0142 | ±0.0002 |
| 131.2 | 31.73 | 0.0073 | ±0.0002 |
| 143.0 | 34.57 | 0.0115 | ±0.0003 |
| 150.8 | 36.47 | 0.0043 | ±0.0002 |

### Limits

As a test, six supercells were drawn from the harmonic phonons' own distribution of displacements, with zero-point motion. This is the rms force that the harmonic constants miss in them, as a share of the whole, at the first of 100, 300 and 600 K where it passes 40%. The test's supercell is smaller than the phonons', and has harmonic constants of its own. A large share need not shift an element's mean frequency much.

| T (K) | All atoms of S13 | B | F | Ag | Pb |
| --- | --- | --- | --- | --- | --- |
| 100 | 28% | 24% | 32% | 50% | 23% |
| 300 | 57% | 32% | 66% | 85% | 45% |

The bars cover the sampling alone. Incoherent scattering, absorption, scattering by several phonons and the modes' widths are left out, as is which Q and E an instrument can reach. With the force constants interpolated between the supercell's own wave vectors, S13 has imaginary modes down to 0.27i THz, which are left out of any sum that meets them. At q = (−1/13, −1/13, −1/13) in the conventional cell's reciprocal axes, interpolation gives 0.27i THz, and a supercell that holds that wave vector gives 0.25 THz. So that mode is an artefact of the interpolation. In S13 57% of the rms force at 300 K isn't harmonic, so its values at that temperature and above are rough. For Ag in S13 50% of the rms force isn't harmonic at 100 K, so that element's motion is rough from there. No separate long-range electric term is added to the phonons, so the splitting of longitudinal from transverse optical modes is missing at Γ and rough near it. Neutrons are strongly absorbed by natural B, and that absorption is left out.

## Powder patterns and thermal motion of polymorph S13

DFT here is VASP in r²SCAN+rVV10.

The phonons here are calculated in the learned interatomic potential that was used for the structure search.

A powder pattern is how a laboratory would recognise the phase. The lines' places follow from the cell by Bragg's law, λ = 2d sin θ, and their strengths from the structure factor F = Σ f·exp(−2π² g·U·g)·exp(2πi g·r), summed over the atoms. Here g is the reciprocal vector of length 1/d, r an atom's place, U its tensor of mean square displacements, and f its scattering strength. For X-rays f starts at the atomic number and falls with sin θ/λ, and for neutrons it's a fixed length, which doesn't grow with the atomic number. Both come from standard tables for neutral, natural atoms. The wavelength is set to λ = 1.5406 Å (copper Kα₁) throughout.

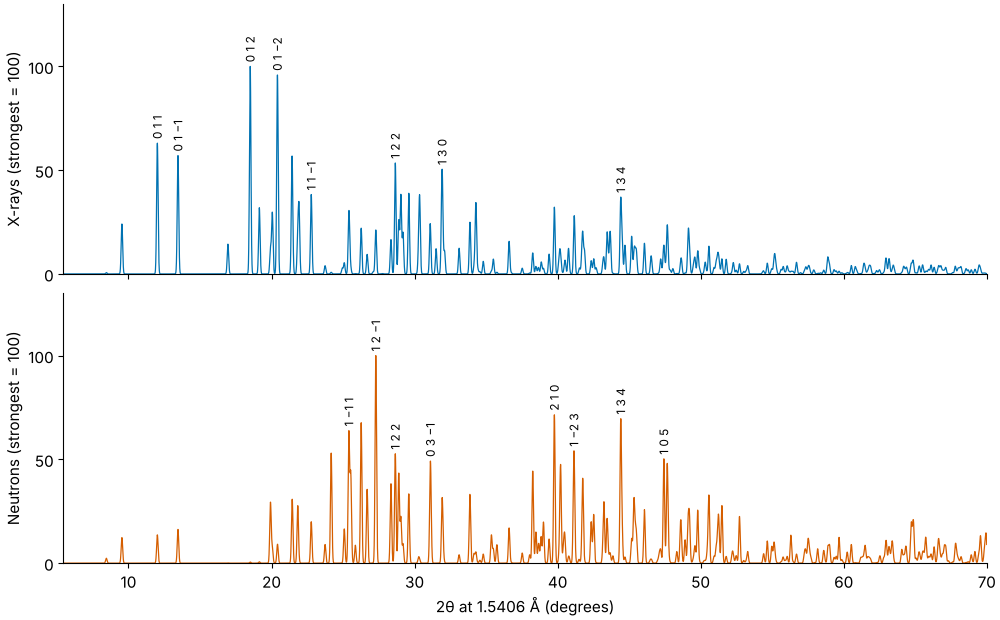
The calculated powder pattern of S13, for X-rays (top) and neutrons (bottom). Lines are given a full width of 0.12°, and some strong peaks are labelled, in the conventional cell of S13, by the reflection that adds the most at their top.

### Polymorph S13

DFT's static cell, in P1, has a = 4.479, b = 9.436 and c = 10.390 Å, with α = 83.0°, β = 87.6° and γ = 79.2°. The thermal strain comes from the learned potential's phonons in twelve strained cells. To first order it is the elastic compliance times Σ E·γ/V, where E is a mode's energy with its zero-point part, γ its Grüneisen tensor and V the volume. At 300 K that gives 1.40%, 0.74% and 1.40% along a, b and c. The cell then has a = 4.542, b = 9.506 and c = 10.536 Å, with α = 83.0°, β = 86.9° and γ = 78.7°, which is 3.4% larger in volume. The fractional coordinates are left as DFT's.

#### Thermal motion

An atom of mass m has U = Σ E·e·e*/(m·ω²), averaged over the mesh's wave vectors and summed over the branches, where E is a mode's energy with its zero-point part and e the atom's part of its eigenvector. These come from the learned potential's harmonic phonons, on a mesh of 14×6×6. A finite mesh misses a little of the longest waves' motion. At 300 K the distinct sites have the following, in Å², with B = 8π²U for the mean.

| Element and Wyckoff letter | x | y | z | Least U | Middle | Greatest | Mean U | B |
| --- | --- | --- | --- | --- | --- | --- | --- | --- |
| B a | 0.5393 | 0.0926 | 0.2491 | 0.0187 | 0.0199 | 0.0278 | 0.0222 | 1.75 |
| B a | 0.5409 | 0.8918 | 0.7894 | 0.0187 | 0.0199 | 0.0278 | 0.0221 | 1.75 |
| B a | 0.3263 | 0.6586 | 0.1200 | 0.0169 | 0.0250 | 0.0301 | 0.0240 | 1.89 |
| B a | 0.3769 | 0.3026 | 0.5433 | 0.0169 | 0.0235 | 0.0255 | 0.0220 | 1.74 |
| B a | 0.7019 | 0.6813 | 0.4953 | 0.0169 | 0.0235 | 0.0256 | 0.0220 | 1.74 |
| B a | 0.7534 | 0.3260 | 0.9189 | 0.0168 | 0.0250 | 0.0301 | 0.0240 | 1.89 |
| F a | 0.6439 | 0.9680 | 0.6804 | 0.0242 | 0.0424 | 0.0731 | 0.0466 | 3.68 |
| F a | 0.6344 | 0.5983 | 0.4008 | 0.0179 | 0.0330 | 0.0651 | 0.0387 | 3.05 |
| F a | 0.4423 | 0.3849 | 0.6387 | 0.0179 | 0.0331 | 0.0651 | 0.0387 | 3.05 |
| F a | 0.4363 | 0.0162 | 0.3580 | 0.0242 | 0.0425 | 0.0733 | 0.0467 | 3.68 |
| F a | 0.8681 | 0.3138 | 0.0447 | 0.0201 | 0.0541 | 0.0868 | 0.0537 | 4.24 |
| F a | 0.2141 | 0.6697 | 0.9939 | 0.0202 | 0.0541 | 0.0866 | 0.0536 | 4.23 |
| F a | 0.5097 | 0.0317 | 0.1365 | 0.0202 | 0.0503 | 0.0654 | 0.0453 | 3.58 |
| F a | 0.5701 | 0.9530 | 0.9019 | 0.0202 | 0.0502 | 0.0654 | 0.0453 | 3.57 |
| F a | 0.2067 | 0.7818 | 0.1760 | 0.0231 | 0.0549 | 0.0758 | 0.0513 | 4.05 |
| F a | 0.2169 | 0.1983 | 0.5951 | 0.0240 | 0.0446 | 0.0645 | 0.0444 | 3.50 |
| F a | 0.8623 | 0.7848 | 0.4424 | 0.0240 | 0.0447 | 0.0645 | 0.0444 | 3.51 |
| F a | 0.8709 | 0.2031 | 0.8620 | 0.0230 | 0.0550 | 0.0757 | 0.0513 | 4.05 |
| F a | 0.8483 | 0.1013 | 0.2632 | 0.0192 | 0.0318 | 0.0614 | 0.0375 | 2.96 |
| F a | 0.2321 | 0.8828 | 0.7754 | 0.0192 | 0.0317 | 0.0613 | 0.0374 | 2.95 |
| F a | 0.6442 | 0.6320 | 0.1153 | 0.0240 | 0.0297 | 0.0918 | 0.0485 | 3.83 |
| F a | 0.6555 | 0.2408 | 0.4852 | 0.0249 | 0.0311 | 0.0446 | 0.0335 | 2.65 |
| F a | 0.4243 | 0.7439 | 0.5535 | 0.0250 | 0.0312 | 0.0446 | 0.0336 | 2.65 |
| F a | 0.4355 | 0.3533 | 0.9246 | 0.0239 | 0.0297 | 0.0917 | 0.0484 | 3.82 |
| F a | 0.8357 | 0.4518 | 0.8444 | 0.0189 | 0.0297 | 0.0564 | 0.0350 | 2.77 |
| F a | 0.8682 | 0.5874 | 0.5954 | 0.0165 | 0.0376 | 0.0566 | 0.0369 | 2.91 |
| F a | 0.3746 | 0.2393 | 0.2356 | 0.0203 | 0.0283 | 0.0458 | 0.0315 | 2.48 |
| F a | 0.7061 | 0.7451 | 0.8033 | 0.0202 | 0.0283 | 0.0458 | 0.0314 | 2.48 |
| F a | 0.2108 | 0.3970 | 0.4434 | 0.0165 | 0.0375 | 0.0567 | 0.0369 | 2.91 |
| F a | 0.2437 | 0.5330 | 0.1946 | 0.0189 | 0.0298 | 0.0565 | 0.0351 | 2.77 |
| Ag a | 0.0398 | 0.9925 | 0.0190 | 0.0241 | 0.0457 | 0.0509 | 0.0402 | 3.18 |
| Ag a | 0.0391 | 0.9918 | 0.5187 | 0.0204 | 0.0390 | 0.1251 | 0.0615 | 4.86 |
| Pb a | 0.8239 | 0.3915 | 0.2720 | 0.0160 | 0.0208 | 0.0253 | 0.0207 | 1.64 |
| Pb a | 0.2560 | 0.5929 | 0.7667 | 0.0159 | 0.0208 | 0.0254 | 0.0207 | 1.63 |

| T (K) | Mean U of B | Mean U of F | Mean U of Ag | Mean U of Pb |
| --- | --- | --- | --- | --- |
| 0 | 0.0037 | 0.0061 | 0.0036 | 0.0016 |
| 100 | 0.0089 | 0.0154 | 0.0173 | 0.0071 |
| 200 | 0.0157 | 0.0284 | 0.0340 | 0.0139 |
| 300 | 0.0227 | 0.0419 | 0.0509 | 0.0207 |
| 400 | 0.0298 | 0.0555 | 0.0678 | 0.0276 |
| 600 | 0.0441 | 0.0828 | 0.1016 | 0.0413 |
| 900 | 0.0656 | 0.1239 | 0.1523 | 0.0619 |

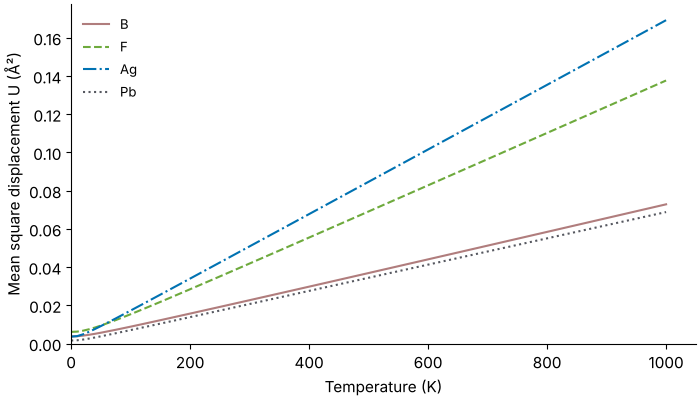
The harmonic mean square displacement along one direction in S13, averaged over directions and over each element's atoms. What remains at 0 K is zero-point motion.

#### The strongest X-ray line, worked through

For 0 1 2, d = 4.7899 Å, so 2θ = 18.51° and sin θ/λ = 0.1044 per Å. Each element's sum is over its atoms in the calculated cell of 34, and holds their phases and thermal factors.

| Element | f (electrons) | Sum, real part | Imaginary part |
| --- | --- | --- | --- |
| B | 3.99 | −1.719 | −0.330 |
| F | 8.25 | −2.412 | −0.443 |
| Ag | 43.73 | 1.871 | 0.354 |
| Pb | 77.33 | 1.590 | 0.312 |

Adding f times each sum gives |F| = 181.3 electrons. The line's strength is |F|² times the number of equivalent reflections, 2, times the Lorentz and polarisation factor (1 + cos²2θ)/(sin²θ·cos θ) = 74.4. Neutrons have the same form without the factor 1 + cos²2θ.

#### Lines

From 2θ = 3.1° to 70°, 307 distinct reflections reach 1% of the strongest for X-rays or for neutrons. These are the 150 strongest. Reflections that overlap are listed apart.

| h k l | d (Å) | 2θ (°) | Equivalents | X-ray F (electrons) | X-ray strength (strongest = 100) | Neutron F (fm) | Neutron strength (strongest = 100) |
| --- | --- | --- | --- | --- | --- | --- | --- |
| 0 1 0 | 9.2634 | 9.54 | 2 | 45.3 | 24.1 | 8.3 | 12.3 |
| 0 1 1 | 7.3586 | 12.02 | 2 | 92.7 | 63.1 | 11.0 | 13.6 |
| 0 1 −1 | 6.5732 | 13.46 | 2 | 98.9 | 57.0 | 13.4 | 16.2 |
| 0 0 2 | 5.2264 | 16.95 | 2 | 62.8 | 14.4 | 1.4 | 0.1 |
| 0 1 2 | 4.7899 | 18.51 | 2 | 181.3 | 100.0 | 3.4 | 0.5 |
| 0 2 0 | 4.6317 | 19.15 | 2 | 106.1 | 31.9 | 3.8 | 0.7 |
| 1 0 0 | 4.4524 | 19.93 | 2 | 67.3 | 11.8 | 26.4 | 29.1 |
| 0 2 1 | 4.4242 | 20.05 | 2 | 106.6 | 29.3 | 13.3 | 7.3 |
| 1 1 0 | 4.3490 | 20.40 | 2 | 124.2 | 38.4 | 2.9 | 0.3 |
| 0 1 −2 | 4.3462 | 20.42 | 2 | 153.3 | 58.3 | 14.9 | 8.8 |
| 1 0 1 | 4.1432 | 21.43 | 2 | 135.1 | 41.0 | 7.7 | 2.1 |
| 1 1 1 | 4.1400 | 21.45 | 2 | 85.6 | 16.4 | 28.2 | 28.7 |
| 0 2 −1 | 4.0675 | 21.83 | 2 | 90.7 | 17.8 | 28.1 | 27.6 |
| 1 0 −1 | 4.0510 | 21.92 | 2 | 118.8 | 30.3 | 3.9 | 0.5 |
| 1 1 −1 | 3.9012 | 22.78 | 2 | 139.0 | 38.3 | 24.9 | 19.9 |
| 1 −1 0 | 3.7444 | 23.74 | 2 | 46.8 | 4.0 | 17.4 | 9.0 |
| 0 2 2 | 3.6793 | 24.17 | 2 | 21.3 | 0.8 | 43.0 | 53.0 |
| −1 1 1 | 3.5471 | 25.08 | 2 | 57.6 | 5.4 | 24.8 | 16.5 |
| 1 −1 1 | 3.5034 | 25.40 | 2 | 126.6 | 25.2 | 48.6 | 61.5 |
| 1 2 1 | 3.4977 | 25.45 | 2 | 65.4 | 6.7 | 1.5 | 0.1 |
| 1 1 2 | 3.4895 | 25.51 | 2 | 34.1 | 1.8 | 20.4 | 10.8 |
| 0 0 3 | 3.4842 | 25.55 | 2 | 29.7 | 1.4 | 36.2 | 33.9 |
| 1 0 2 | 3.4427 | 25.86 | 2 | 10.9 | 0.2 | 18.5 | 8.6 |
| 0 1 3 | 3.3901 | 26.27 | 2 | 122.6 | 22.1 | 52.6 | 67.7 |
| 1 0 −2 | 3.3382 | 26.68 | 2 | 81.5 | 9.4 | 38.7 | 35.6 |
| 1 2 −1 | 3.2655 | 27.29 | 2 | 125.2 | 21.2 | 66.3 | 100.0 |
| 0 1 −3 | 3.1459 | 28.35 | 2 | 115.2 | 16.6 | 42.5 | 38.2 |
| 1 2 2 | 3.1131 | 28.65 | 2 | 209.4 | 53.5 | 50.4 | 52.7 |
| 0 3 0 | 3.0878 | 28.89 | 2 | 146.0 | 25.6 | 46.0 | 43.1 |
| −1 1 2 | 3.0724 | 29.04 | 2 | 178.5 | 37.7 | 32.8 | 21.8 |
| 0 3 1 | 3.0568 | 29.19 | 2 | 129.5 | 19.6 | 21.4 | 9.1 |
| 1 −1 2 | 3.0161 | 29.59 | 2 | 184.8 | 38.9 | 41.4 | 33.4 |
| 0 2 3 | 2.9494 | 30.28 | 2 | 94.3 | 9.6 | 11.9 | 2.6 |
| 1 −2 0 | 2.9423 | 30.35 | 2 | 178.8 | 34.5 | 8.1 | 1.2 |
| 0 3 −1 | 2.8742 | 31.09 | 2 | 152.7 | 23.9 | 40.2 | 28.7 |
| −1 2 1 | 2.8709 | 31.13 | 2 | 22.0 | 0.5 | 36.6 | 23.7 |
| 1 1 3 | 2.8375 | 31.50 | 2 | 110.6 | 12.2 | 1.3 | 0.0 |
| 1 2 −2 | 2.8033 | 31.90 | 2 | 164.5 | 26.2 | 5.3 | 0.5 |
| 0 3 2 | 2.8010 | 31.93 | 2 | 67.1 | 4.4 | 41.1 | 28.5 |
| 1 3 0 | 2.7989 | 31.95 | 2 | 164.0 | 26.0 | 5.8 | 0.6 |
| 1 −2 1 | 2.7951 | 31.99 | 2 | 8.6 | 0.1 | 17.1 | 4.9 |
| 1 0 3 | 2.7865 | 32.10 | 2 | 105.7 | 10.7 | 0.6 | 0.0 |
| 1 0 −3 | 2.7033 | 33.11 | 2 | 117.7 | 12.4 | 16.0 | 4.0 |
| 1 2 3 | 2.6451 | 33.86 | 2 | 89.8 | 6.9 | 31.9 | 15.4 |
| 0 2 −3 | 2.6443 | 33.87 | 2 | 146.1 | 18.2 | 34.4 | 17.9 |
| 1 1 −3 | 2.6146 | 34.27 | 2 | 99.6 | 8.2 | 6.3 | 0.6 |
| 0 0 4 | 2.6132 | 34.29 | 2 | 178.0 | 26.3 | 17.7 | 4.7 |
| −1 1 3 | 2.5760 | 34.80 | 2 | 87.1 | 6.1 | 17.4 | 4.4 |
| 0 3 −2 | 2.5357 | 35.37 | 2 | 41.6 | 1.3 | 31.0 | 13.5 |
| 1 −1 3 | 2.5263 | 35.51 | 2 | 96.4 | 7.1 | 21.8 | 6.6 |
| 1 −2 2 | 2.5095 | 35.75 | 2 | 33.0 | 0.8 | 25.5 | 8.9 |
| 0 3 3 | 2.4529 | 36.61 | 2 | 148.0 | 15.7 | 35.9 | 16.9 |
| 0 2 4 | 2.3949 | 37.52 | 2 | 63.9 | 2.8 | 19.7 | 4.9 |
| 1 3 −2 | 2.3507 | 38.26 | 2 | 124.8 | 10.1 | 60.5 | 44.4 |
| 1 −3 0 | 2.3376 | 38.48 | 2 | 75.0 | 3.6 | 35.3 | 15.0 |
| 1 1 4 | 2.3275 | 38.65 | 2 | 68.6 | 3.0 | 22.8 | 6.2 |
| 0 4 1 | 2.3171 | 38.83 | 2 | 33.5 | 0.7 | 27.6 | 9.0 |
| −1 2 3 | 2.3071 | 39.01 | 2 | 65.5 | 2.7 | 41.1 | 19.7 |
| 1 0 4 | 2.2850 | 39.40 | 2 | 125.1 | 9.6 | 31.8 | 11.6 |
| 2 1 0 | 2.2647 | 39.77 | 2 | 232.0 | 32.2 | 79.5 | 71.4 |
| 1 4 1 | 2.2447 | 40.14 | 2 | 114.8 | 7.7 | 24.6 | 6.7 |
| 2 1 1 | 2.2411 | 40.21 | 2 | 107.4 | 6.7 | 63.5 | 44.7 |
| 1 2 4 | 2.2306 | 40.40 | 2 | 22.1 | 0.3 | 25.4 | 7.1 |
| 2 0 0 | 2.2262 | 40.49 | 2 | 80.6 | 3.7 | 32.8 | 11.8 |
| 0 4 2 | 2.2121 | 40.76 | 2 | 144.9 | 11.9 | 15.4 | 2.6 |
| 1 −2 3 | 2.1932 | 41.12 | 2 | 61.2 | 2.1 | 54.6 | 31.7 |
| −1 3 2 | 2.1913 | 41.16 | 2 | 193.3 | 20.7 | 48.5 | 25.0 |
| 2 2 1 | 2.1653 | 41.68 | 2 | 93.4 | 4.7 | 14.1 | 2.1 |
| 1 1 −4 | 2.1615 | 41.75 | 2 | 178.2 | 17.0 | 61.4 | 39.1 |
| 1 4 2 | 2.1556 | 41.88 | 2 | 142.1 | 10.8 | 8.1 | 0.7 |
| 1 4 −1 | 2.1328 | 42.34 | 2 | 110.8 | 6.4 | 44.3 | 19.9 |
| 2 1 2 | 2.1245 | 42.52 | 2 | 103.1 | 5.5 | 46.7 | 21.9 |
| 2 2 −1 | 2.0943 | 43.16 | 2 | 91.0 | 4.1 | 22.4 | 4.9 |
| 0 1 5 | 2.0907 | 43.24 | 2 | 114.4 | 6.5 | 52.4 | 26.7 |
| 1 −3 2 | 2.0808 | 43.46 | 2 | 196.6 | 19.0 | 46.6 | 20.9 |
| 2 −1 0 | 2.0767 | 43.55 | 2 | 109.8 | 5.9 | 17.5 | 2.9 |
| 2 0 2 | 2.0716 | 43.66 | 2 | 164.6 | 13.1 | 20.2 | 3.9 |
| 2 2 2 | 2.0700 | 43.69 | 2 | 130.8 | 8.3 | 10.9 | 1.1 |
| 1 3 4 | 2.0384 | 44.41 | 2 | 236.5 | 26.1 | 79.2 | 58.3 |
| 0 4 3 | 2.0380 | 44.42 | 2 | 100.2 | 4.7 | 24.0 | 5.3 |
| −2 1 1 | 2.0354 | 44.48 | 2 | 52.1 | 1.3 | 33.1 | 10.2 |
| 0 4 −2 | 2.0337 | 44.51 | 2 | 161.3 | 12.1 | 29.5 | 8.1 |
| 2 0 −2 | 2.0255 | 44.71 | 2 | 173.3 | 13.8 | 17.9 | 3.0 |
| −1 2 4 | 2.0056 | 45.17 | 2 | 191.8 | 16.5 | 32.6 | 9.6 |
| 1 4 3 | 1.9988 | 45.33 | 2 | 126.4 | 7.1 | 57.1 | 29.2 |
| 2 3 1 | 1.9970 | 45.38 | 2 | 108.4 | 5.2 | 2.0 | 0.0 |
| 2 3 0 | 1.9948 | 45.43 | 2 | 106.7 | 5.1 | 36.3 | 11.8 |
| 0 2 5 | 1.9919 | 45.50 | 2 | 111.8 | 5.5 | 16.4 | 2.4 |
| 0 1 −5 | 1.9914 | 45.51 | 2 | 97.3 | 4.2 | 31.8 | 9.0 |
| 1 4 −2 | 1.9688 | 46.07 | 2 | 185.5 | 14.8 | 54.4 | 25.8 |
| 2 2 −2 | 1.9506 | 46.52 | 2 | 116.2 | 5.7 | 2.6 | 0.1 |
| 2 3 −1 | 1.9239 | 47.20 | 2 | 132.6 | 7.1 | 26.3 | 5.8 |
| 1 0 5 | 1.9155 | 47.42 | 2 | 178.9 | 12.9 | 77.7 | 50.2 |
| −1 4 1 | 1.9071 | 47.65 | 2 | 154.2 | 9.5 | 56.7 | 26.5 |
| 1 −2 4 | 1.9059 | 47.68 | 2 | 193.0 | 14.8 | 53.0 | 23.1 |
| 1 −3 3 | 1.8818 | 48.33 | 2 | 25.8 | 0.3 | 26.3 | 5.6 |
| 2 −2 0 | 1.8722 | 48.59 | 2 | 92.3 | 3.2 | 45.1 | 16.2 |
| 1 0 −5 | 1.8700 | 48.65 | 2 | 123.8 | 5.8 | 31.9 | 8.1 |
| 0 5 1 | 1.8608 | 48.91 | 2 | 36.3 | 0.5 | 37.8 | 11.2 |
| 1 −4 1 | 1.8539 | 49.10 | 2 | 112.0 | 4.7 | 35.2 | 9.7 |
| 0 5 0 | 1.8527 | 49.14 | 2 | 189.7 | 13.4 | 35.3 | 9.7 |
| 1 5 1 | 1.8513 | 49.18 | 2 | 113.7 | 4.8 | 15.8 | 1.9 |
| 2 0 −3 | 1.8500 | 49.21 | 2 | 75.4 | 2.1 | 45.0 | 15.8 |
| 2 −2 1 | 1.8367 | 49.59 | 2 | 134.0 | 6.5 | 28.8 | 6.4 |
| 0 3 5 | 1.8300 | 49.79 | 2 | 129.5 | 6.0 | 55.1 | 23.2 |
| 0 2 −5 | 1.8294 | 49.80 | 2 | 119.6 | 5.2 | 17.9 | 2.4 |
| 1 3 −4 | 1.8033 | 50.58 | 2 | 188.1 | 12.3 | 64.3 | 30.8 |
| 2 −1 3 | 1.7868 | 51.08 | 2 | 125.0 | 5.3 | 30.9 | 7.0 |
| 2 4 0 | 1.7834 | 51.18 | 2 | 125.5 | 5.3 | 34.7 | 8.8 |
| −2 1 3 | 1.7809 | 51.26 | 2 | 125.2 | 5.3 | 49.2 | 17.6 |
| 1 5 −1 | 1.7738 | 51.48 | 2 | 131.5 | 5.8 | 45.6 | 15.1 |
| −2 2 2 | 1.7736 | 51.48 | 2 | 67.3 | 1.5 | 41.9 | 12.7 |
| 2 1 4 | 1.7641 | 51.78 | 2 | 146.5 | 7.1 | 21.2 | 3.2 |
| 0 1 6 | 1.7484 | 52.28 | 2 | 128.6 | 5.3 | 0.7 | 0.0 |
| −1 4 3 | 1.7352 | 52.71 | 2 | 124.4 | 4.9 | 56.8 | 22.5 |
| 0 1 −6 | 1.6780 | 54.65 | 2 | 133.7 | 5.2 | 40.3 | 10.7 |
| 2 0 −4 | 1.6691 | 54.97 | 2 | 76.1 | 1.7 | 34.9 | 7.9 |
| 2 4 3 | 1.6651 | 55.11 | 2 | 120.7 | 4.2 | 33.0 | 7.0 |
| 2 1 −4 | 1.6632 | 55.18 | 2 | 138.0 | 5.4 | 20.0 | 2.6 |
| 2 4 −2 | 1.6328 | 56.30 | 2 | 19.1 | 0.1 | 42.9 | 11.5 |
| −2 3 2 | 1.6014 | 57.50 | 2 | 75.8 | 1.5 | 28.9 | 5.1 |
| 1 5 4 | 1.6014 | 57.51 | 2 | 71.2 | 1.3 | 28.1 | 4.8 |
| 0 5 4 | 1.5992 | 57.59 | 2 | 107.2 | 3.0 | 30.5 | 5.6 |
| 1 3 −5 | 1.5846 | 58.17 | 2 | 14.7 | 0.1 | 32.4 | 6.3 |
| 2 2 5 | 1.5743 | 58.59 | 2 | 76.5 | 1.5 | 28.3 | 4.7 |
| 2 −3 2 | 1.5669 | 58.89 | 2 | 120.1 | 3.5 | 31.6 | 5.8 |
| 0 5 −3 | 1.5641 | 59.01 | 2 | 27.8 | 0.2 | 33.5 | 6.5 |
| 1 5 −3 | 1.5483 | 59.67 | 2 | 52.1 | 0.6 | 46.5 | 12.4 |
| 2 5 −1 | 1.5350 | 60.24 | 2 | 12.2 | 0.0 | 30.1 | 5.1 |
| 0 6 2 | 1.5284 | 60.53 | 2 | 132.4 | 4.1 | 40.0 | 9.0 |
| 3 1 1 | 1.5062 | 61.51 | 2 | 67.1 | 1.0 | 30.7 | 5.1 |
| 0 4 6 | 1.4747 | 62.98 | 2 | 125.3 | 3.3 | 34.4 | 6.2 |
| 1 4 6 | 1.4660 | 63.40 | 2 | 71.8 | 1.1 | 39.2 | 8.0 |
| 3 3 1 | 1.4525 | 64.05 | 2 | 54.3 | 0.6 | 35.5 | 6.5 |
| 2 −4 1 | 1.4466 | 64.35 | 2 | 40.0 | 0.3 | 34.9 | 6.2 |
| 3 0 2 | 1.4395 | 64.70 | 2 | 103.6 | 2.1 | 39.4 | 7.9 |
| 2 4 5 | 1.4388 | 64.74 | 2 | 100.2 | 2.0 | 45.3 | 10.4 |
| 0 6 −2 | 1.4371 | 64.82 | 2 | 123.8 | 3.1 | 39.1 | 7.7 |
| 1 2 7 | 1.4360 | 64.88 | 2 | 79.6 | 1.3 | 53.9 | 14.7 |
| 3 3 −1 | 1.4198 | 65.71 | 2 | 52.5 | 0.5 | 42.9 | 9.2 |
| 2 2 6 | 1.4187 | 65.77 | 2 | 75.1 | 1.1 | 32.7 | 5.3 |
| −3 1 1 | 1.4084 | 66.32 | 2 | 3.6 | 0.0 | 32.0 | 5.0 |
| 1 0 −7 | 1.4026 | 66.62 | 2 | 115.5 | 2.5 | 43.3 | 9.1 |
| 2 6 2 | 1.3951 | 67.03 | 2 | 78.8 | 1.1 | 39.0 | 7.4 |
| 2 0 6 | 1.3932 | 67.13 | 2 | 127.3 | 3.0 | 38.7 | 7.2 |
| 3 0 3 | 1.3811 | 67.80 | 2 | 102.4 | 1.9 | 37.1 | 6.6 |
| 1 7 1 | 1.3504 | 69.56 | 2 | 63.5 | 0.7 | 41.4 | 7.9 |
| 3 0 −3 | 1.3503 | 69.56 | 2 | 85.0 | 1.2 | 33.1 | 5.0 |
| 3 4 −1 | 1.3456 | 69.84 | 2 | 52.4 | 0.5 | 38.5 | 6.8 |
| 3 2 −3 | 1.3438 | 69.95 | 2 | 33.6 | 0.2 | 54.7 | 13.7 |

### Limits

As a test, six supercells were drawn from the harmonic phonons' own distribution of displacements, with zero-point motion. This is the rms force that the harmonic constants miss in them, as a share of the whole, at the first of 100, 300 and 600 K where it passes 40%. The test's supercell is smaller than the phonons', and has harmonic constants of its own. A large share need not shift an element's mean frequency much.

| T (K) | All atoms of S13 | B | F | Ag | Pb |
| --- | --- | --- | --- | --- | --- |
| 100 | 28% | 24% | 32% | 50% | 23% |
| 300 | 57% | 32% | 66% | 85% | 45% |

Texture, absorption, anomalous scattering and diffuse scattering are left out. Neutrons are strongly absorbed by natural B, and that absorption is left out. With the force constants interpolated between the supercell's own wave vectors, S13 has imaginary modes down to 0.27i THz, which are left out of any sum that meets them. At q = (−1/13, −1/13, −1/13) in the conventional cell's reciprocal axes, interpolation gives 0.27i THz, and a supercell that holds that wave vector gives 0.25 THz. So that mode is an artefact of the interpolation. In S13 57% of the rms force at 300 K isn't harmonic, so its values at that temperature and above are rough. For Ag in S13 50% of the rms force isn't harmonic at 100 K, so that element's motion is rough from there. No separate long-range electric term is added to the phonons, so the splitting of longitudinal from transverse optical modes is missing at Γ and rough near it.

## Local structure and the atoms' vibrations of polymorph S13

The phonons here are calculated in the learned interatomic potential that was used for the structure search.

Total scattering and X-ray absorption fine structure see distances between atoms, blurred by vibration. Neighbours tend to move together, so the blur is less than their separate motions would give. For two atoms joined by the unit vector d, the mean square relative displacement is σ² = d·U₁·d + d·U₂·d − 2⟨(d·u₁)(d·u₂)⟩, where U is an atom's own mean square displacement and the last term is summed over all the phonons with their phases.

### Polymorph S13

The phonons are the learned potential's, from a supercell of 2720 atoms and a mesh of 14×6×6 wave vectors. Distances are those of its static structure, with no thermal expansion.

#### Near contacts

Each row is a set of contacts that symmetry makes equal, in the first shell of its two elements. Two elements are listed if their shortest distance is within 1.25 times the larger of their nearest-neighbour distances. A shell ends at the widest gap in their distances that begins within 1.35 times the shortest. σ² is in Å². The last column is the share of the two atoms' separate motion at 300 K that their moving together removes.

| Pair | Length (Å) | In the primitive cell | σ² at 20 K | σ² at 100 K | σ² at 200 K | σ² at 300 K | σ² at 450 K | σ² at 600 K | Correlation |
| --- | --- | --- | --- | --- | --- | --- | --- | --- | --- |
| B–F | 1.368 | 2 | 0.0022 | 0.0022 | 0.0022 | 0.0023 | 0.0024 | 0.0026 | 95% |
| B–F | 1.371 | 2 | 0.0022 | 0.0022 | 0.0022 | 0.0023 | 0.0024 | 0.0027 | 96% |
| B–F | 1.374 | 2 | 0.0022 | 0.0023 | 0.0023 | 0.0023 | 0.0025 | 0.0027 | 95% |
| B–F | 1.381 | 2 | 0.0023 | 0.0023 | 0.0024 | 0.0024 | 0.0026 | 0.0029 | 94% |
| B–F | 1.392 | 2 | 0.0024 | 0.0024 | 0.0025 | 0.0025 | 0.0028 | 0.0031 | 95% |
| B–F | 1.398 | 2 | 0.0024 | 0.0025 | 0.0025 | 0.0026 | 0.0028 | 0.0031 | 94% |
| B–F | 1.398 | 2 | 0.0024 | 0.0025 | 0.0025 | 0.0026 | 0.0028 | 0.0032 | 93% |
| B–F | 1.408 | 2 | 0.0025 | 0.0025 | 0.0026 | 0.0027 | 0.0029 | 0.0033 | 93% |
| B–F | 1.409 | 2 | 0.0025 | 0.0026 | 0.0026 | 0.0027 | 0.0030 | 0.0034 | 94% |
| B–F | 1.411 | 2 | 0.0026 | 0.0026 | 0.0026 | 0.0027 | 0.0030 | 0.0034 | 93% |
| B–F | 1.425 | 2 | 0.0027 | 0.0027 | 0.0028 | 0.0029 | 0.0032 | 0.0037 | 93% |
| B–F | 1.425 | 2 | 0.0027 | 0.0027 | 0.0028 | 0.0029 | 0.0032 | 0.0037 | 93% |
| Ag–F | 2.398 | 2 | 0.0048 | 0.0063 | 0.0100 | 0.0141 | 0.0206 | 0.0271 | 78% |
| Ag–F | 2.431 | 2 | 0.0044 | 0.0064 | 0.0104 | 0.0148 | 0.0216 | 0.0285 | 73% |
| Ag–F | 2.454 | 2 | 0.0051 | 0.0079 | 0.0133 | 0.0191 | 0.0280 | 0.0370 | 77% |
| Ag–F | 2.581 | 2 | 0.0073 | 0.0140 | 0.0253 | 0.0370 | 0.0549 | 0.0729 | 51% |
| Ag–F | 2.689 | 2 | 0.0094 | 0.0196 | 0.0362 | 0.0534 | 0.0794 | 0.1055 | 39% |
| Ag–F | 2.755 | 2 | 0.0100 | 0.0261 | 0.0495 | 0.0734 | 0.1094 | 0.1456 | 28% |
| Ag–F | 2.953 | 2 | 0.0180 | 0.0603 | 0.1176 | 0.1755 | 0.2626 | 0.3498 | −4% |
| Ag–F | 2.974 | 2 | 0.0129 | 0.0345 | 0.0658 | 0.0978 | 0.1460 | 0.1944 | 0% |
| Pb–F | 2.498 | 2 | 0.0039 | 0.0056 | 0.0090 | 0.0127 | 0.0185 | 0.0244 | 73% |
| Pb–F | 2.513 | 2 | 0.0041 | 0.0062 | 0.0102 | 0.0145 | 0.0212 | 0.0280 | 66% |
| Pb–F | 2.529 | 2 | 0.0042 | 0.0064 | 0.0105 | 0.0151 | 0.0220 | 0.0291 | 56% |
| Pb–F | 2.536 | 2 | 0.0040 | 0.0062 | 0.0103 | 0.0147 | 0.0216 | 0.0285 | 68% |
| Pb–F | 2.617 | 2 | 0.0058 | 0.0088 | 0.0148 | 0.0213 | 0.0314 | 0.0416 | 57% |
| Pb–F | 2.621 | 2 | 0.0049 | 0.0084 | 0.0146 | 0.0211 | 0.0311 | 0.0412 | 53% |
| Pb–F | 2.639 | 2 | 0.0058 | 0.0092 | 0.0157 | 0.0227 | 0.0334 | 0.0443 | 59% |
| Pb–F | 2.720 | 2 | 0.0066 | 0.0109 | 0.0189 | 0.0275 | 0.0406 | 0.0539 | 48% |
| Pb–F | 2.814 | 2 | 0.0069 | 0.0116 | 0.0203 | 0.0296 | 0.0438 | 0.0581 | 36% |
| Pb–F | 2.857 | 2 | 0.0071 | 0.0129 | 0.0229 | 0.0335 | 0.0496 | 0.0659 | 33% |
| Pb–F | 3.285 | 2 | 0.0102 | 0.0237 | 0.0446 | 0.0660 | 0.0983 | 0.1308 | 16% |

Where a shell is narrow, a measurement sees its thermal σ² and the static variance of its lengths added together. By kind, and split at any gap of over 0.2 Å, these are:

| Pair | Contacts in the primitive cell | Mean length (Å) | Static variance (Å²) | Thermal σ² at 20 K (Å²) | At 300 K | Range of lengths (Å) | Range of σ² at 300 K |
| --- | --- | --- | --- | --- | --- | --- | --- |
| B–F | 24 | 1.397 | 0.0004 | 0.0024 | 0.0026 | 1.368 to 1.425 | 0.0023 to 0.0029 |
| Ag–F | 16 | 2.654 | 0.0455 | 0.0090 | 0.0606 | 2.398 to 2.974 | 0.0141 to 0.1755 |
| Pb–F from 2.50 Å | 20 | 2.634 | 0.0144 | 0.0053 | 0.0213 | 2.498 to 2.857 | 0.0127 to 0.0335 |
| Pb–F from 3.29 Å | 2 | 3.285 | 0.0000 | 0.0102 | 0.0660 | 3.285 to 3.285 | 0.0660 to 0.0660 |

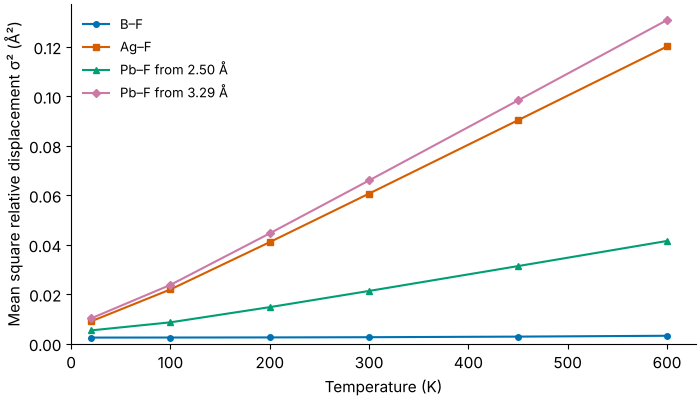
The mean σ² of each kind of near contact in S13. A stiff bond has a small value that rises slowly.

#### Pair distribution

Every pair within 13.5 Å adds a Gaussian of variance σ² at its distance. With ρᵢⱼ(r) the pairs of two elements per Å and per atom, each counted from both of its atoms, ρ the atoms per Å³ and w an element's weight, G(r) = Σ wᵢ·wⱼ·ρᵢⱼ(r)/(⟨w⟩²·r) − 4πr·ρ. Here ρ = 1/13.040. For X-rays w is taken as the atomic number, and for neutrons it is the natural element's scattering length in pymatgen's table. At 300 K, in 1/Å²:

| r (Å) | X-rays | neutrons |
| --- | --- | --- |
| 1.20 | −1.15 | −1.15 |
| 1.30 | −0.92 | 0.19 |
| 1.40 | 0.16 | 5.15 |
| 1.50 | −1.21 | −0.43 |
| 1.60 | −1.54 | −1.53 |
| 1.70 | −1.64 | −1.64 |
| 1.80 | −1.73 | −1.73 |
| 1.90 | −1.82 | −1.83 |
| 2.00 | −1.90 | −1.91 |
| 2.10 | −1.89 | −1.86 |
| 2.20 | −0.71 | 0.69 |
| 2.30 | 1.15 | 3.61 |
| 2.40 | 1.16 | 0.21 |
| 2.50 | 2.18 | 0.11 |
| 2.60 | 2.09 | 0.32 |
| 2.70 | 1.11 | 0.19 |
| 2.80 | 0.17 | 0.02 |
| 2.90 | −0.55 | −0.20 |
| 3.00 | −1.09 | −0.42 |
| 3.10 | −1.42 | −0.56 |
| 3.20 | −1.48 | −0.55 |
| 3.30 | −1.39 | −0.47 |
| 3.40 | −1.40 | −0.48 |
| 3.50 | −1.53 | −0.59 |
| 3.60 | −1.45 | −0.52 |
| 3.70 | −1.03 | −0.15 |
| 3.80 | −0.61 | 0.23 |
| 3.90 | −0.39 | 0.38 |
| 4.00 | −0.10 | 0.46 |
| 4.10 | 0.43 | 0.57 |
| 4.20 | 1.15 | 0.68 |
| 4.30 | 2.03 | 0.79 |
| 4.40 | 3.00 | 0.94 |
| 4.50 | 3.46 | 1.07 |
| 4.60 | 2.92 | 1.11 |
| 4.70 | 1.80 | 1.00 |
| 4.80 | 0.61 | 0.70 |
| 4.90 | −0.50 | 0.27 |
| 5.00 | −1.36 | −0.11 |
| 5.10 | −1.92 | −0.37 |
| 5.20 | −2.26 | −0.58 |
| 5.30 | −2.39 | −0.76 |
| 5.40 | −2.31 | −0.87 |
| 5.50 | −1.98 | −0.83 |
| 5.60 | −1.40 | −0.67 |
| 5.70 | −0.63 | −0.44 |
| 5.80 | 0.25 | −0.23 |
| 5.90 | 1.06 | −0.14 |
| 6.00 | 1.47 | −0.20 |
| 6.10 | 1.28 | −0.38 |
| 6.20 | 0.77 | −0.53 |
| 6.30 | 0.44 | −0.54 |
| 6.40 | 0.58 | −0.38 |
| 6.50 | 1.04 | −0.14 |
| 6.60 | 1.45 | 0.09 |
| 6.70 | 1.64 | 0.29 |
| 6.80 | 1.55 | 0.45 |
| 6.90 | 1.21 | 0.53 |
| 7.00 | 0.64 | 0.48 |
| 7.10 | 0.00 | 0.33 |
| 7.20 | −0.55 | 0.17 |
| 7.30 | −0.90 | 0.09 |
| 7.40 | −1.03 | 0.14 |
| 7.50 | −1.03 | 0.26 |
| 7.60 | −1.03 | 0.35 |
| 7.70 | −1.04 | 0.37 |
| 7.80 | −1.05 | 0.34 |
| 7.90 | −1.04 | 0.28 |
| 8.00 | −1.02 | 0.21 |

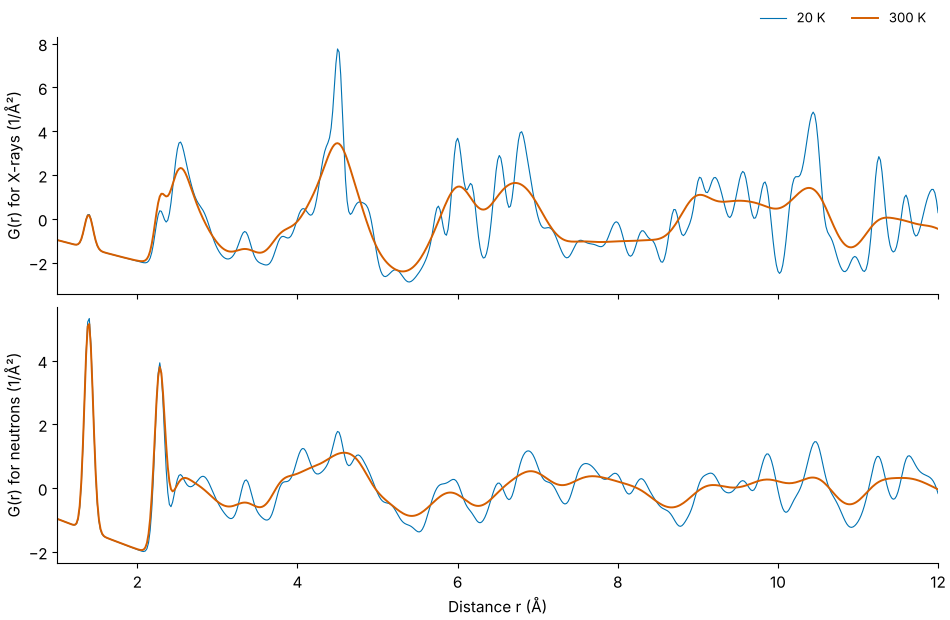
The reduced pair distribution function of S13 at 20 and 300 K, weighted for X-rays and for neutrons. The peaks' widths come from harmonic vibration alone, with no instrument's blur.

#### Kinetic energies and isotopes

An atom's kinetic energy K is half of its share of every mode's energy, and its mean force constant is its mass times its mean square angular frequency. K exceeds the classical 3kT/2 by an amount that, when hot, goes as the force constant over the mass, so among one element's sites the stiffest draws the heavy isotopes most. Modes too soft to count elsewhere are given their classical energy here. For a nominal isotope one unit heavier than the element's mean mass m, whether or not it has one, ln β = (K/kT − 3/2)/(m + 1), to first order in the mass. For the first site below at 300 K that is (91.157/25.852 − 1.5)/(10.81 + 1) = 171.56×10⁻³. Between two phases at equilibrium the difference of their 1000 ln β is the vibrational part of the fractionation, per thousand. In the heaviest elements the nucleus's size matters more.

| Element | Atoms | Nearest neighbour (Å) | K at 20 K (meV) | K at 300 K | K at 600 K | Force constant (N/m) | 1000 ln β at 300 K | At 600 K |
| --- | --- | --- | --- | --- | --- | --- | --- | --- |
| B | 2 | 1.374 | 85.955 | 91.157 | 110.215 | 620 | 171.56 | 53.48 |
| B | 2 | 1.371 | 85.937 | 91.098 | 110.156 | 619 | 171.36 | 53.39 |
| B | 2 | 1.368 | 85.822 | 90.916 | 109.997 | 615 | 170.77 | 53.13 |
| F | 2 | 1.374 | 32.654 | 51.942 | 85.110 | 242 | 25.46 | 7.31 |
| F | 2 | 1.398 | 32.061 | 50.983 | 84.434 | 218 | 23.61 | 6.65 |
| F | 2 | 1.398 | 31.535 | 51.001 | 84.452 | 219 | 23.64 | 6.67 |
| F | 2 | 1.381 | 32.317 | 51.685 | 84.934 | 236 | 24.97 | 7.14 |
| F | 2 | 1.371 | 33.228 | 52.174 | 85.257 | 247 | 25.91 | 7.45 |
| F | 2 | 1.368 | 33.192 | 52.211 | 85.294 | 249 | 25.98 | 7.48 |
| F | 2 | 1.408 | 32.345 | 51.132 | 84.501 | 220 | 23.90 | 6.72 |
| F | 2 | 1.392 | 32.828 | 51.700 | 84.890 | 234 | 24.99 | 7.09 |
| F | 2 | 1.409 | 32.453 | 50.998 | 84.400 | 216 | 23.64 | 6.62 |
| F | 2 | 1.425 | 31.867 | 50.527 | 84.080 | 205 | 22.72 | 6.31 |
| F | 2 | 1.411 | 32.322 | 50.988 | 84.383 | 216 | 23.62 | 6.60 |
| F | 2 | 1.425 | 32.083 | 50.611 | 84.122 | 207 | 22.89 | 6.35 |
| Ag | 1 | 2.398 | 6.298 | 39.235 | 77.789 | 40 | 0.16 | 0.04 |
| Ag | 1 | 2.431 | 6.390 | 39.249 | 77.796 | 41 | 0.17 | 0.04 |
| Pb | 2 | 2.498 | 6.847 | 39.304 | 77.828 | 91 | 0.10 | 0.03 |

### Limits

As a test, six supercells were drawn from the harmonic phonons' own distribution of displacements, with zero-point motion. This is the rms force that the harmonic constants miss in them, as a share of the whole, at the first of 100, 300 and 600 K where it passes 40%. The test's supercell is smaller than the phonons', and has harmonic constants of its own. A large share need not shift an element's mean frequency much.

| T (K) | All atoms of S13 | B | F | Ag | Pb |
| --- | --- | --- | --- | --- | --- |
| 100 | 28% | 24% | 32% | 50% | 23% |
| 300 | 57% | 32% | 66% | 85% | 45% |

The motion is harmonic, so the peaks are symmetric. These values have no error bar of their own. With the force constants interpolated between the supercell's own wave vectors, S13 has imaginary modes down to 0.27i THz, which are left out of any sum that meets them. At q = (−1/13, −1/13, −1/13) in the conventional cell's reciprocal axes, interpolation gives 0.27i THz, and a supercell that holds that wave vector gives 0.25 THz. So that mode is an artefact of the interpolation. In S13 57% of the rms force at 300 K isn't harmonic, so its values at that temperature and above are rough. For Ag in S13 50% of the rms force isn't harmonic at 100 K, so that element's motion is rough from there. No separate long-range electric term is added to the phonons, so the splitting of longitudinal from transverse optical modes is missing at Γ and rough near it. The Ag–F shell has no clear end, as the next distance after 2.974 Å is 3.281 Å. Neutrons are strongly absorbed by natural B, and that absorption is left out.
